# Simulated properties of RbYbAu3, polymorph S1

The nominal charges in RbYbAu3 are Rb +1, Yb +2 and Au -1. A structure search gave the polymorphs and their orderings their names. “The learned potential” is the interatomic potential of that search. These logs supplement a report on the compound, whose other calculations supply the inputs that aren't derived here.

S1, an ordered state, as relaxed in r²SCAN+rVV10 with no U, in fractional coordinates:
Pmmn (origin choice 1); a 4.878, b 5.523, c 9.472, α 90.0, β 90.0, γ 90.0
Rb 2a 0.500 0.500 0.452
Yb 2a 0.500 0.500 0.064
Au 4e 0.000 0.745 0.209
Au 2b 0.500 0.000 0.175
Rb has 8 Au at 3.50–3.81 Å; Yb has 10 Au at 2.95–3.33 Å; Au–Au contacts of 2.71–2.84 Å.
By those neighbours, the Rb polyhedra share corners and edges with one another and form sheets; the Yb polyhedra share corners and faces with one another and form sheets. All the bonds between cations and anions together form a three-dimensional network.

A calculation below may use another cell or other axes, or relax the structure again.

## Thermal expansion and heat capacity of polymorph S1

The phonons here are calculated in the learned interatomic potential that was used for the structure search.

A harmonic crystal doesn't expand. A real one does because its frequencies change with strain, so that straining it can lower the phonons' free energy at the cost of some elastic energy. Two routes are taken. The first expands to first order about the static structure, which gives every direction. The second finds the least of the free energy over several volumes, which also gives the bulk modulus against temperature, but it keeps the static shape of the cell at each volume. Neither includes the change of frequency that the phonons' own amplitudes bring.

### Polymorph S1

The structure (Pmmn, 10 atoms) was taken from DFT and relaxed again in the learned potential, since phonons need a structure at rest in the forces that are used. Its volume went from 25.523 to 25.259 Å³ per atom, a change of −1.0%, and the furthest that an atom moved within the cell was 0.097 Å. The conventional cell is then a = 4.781, b = 5.542 and c = 9.533 Å, with α = 90.0°, β = 90.0° and γ = 90.0°.

The force constants come from moving each of the 10 atoms of the primitive cell by ±0.02 Å along three axes, in a supercell of 1630 atoms whose shortest repeat is 37.5 Å. On a mesh of 16×14×8 wave vectors, which avoids Γ, the frequencies reach 4.84 THz and average 2.43 THz. The lowest is 0.15 THz, so none is imaginary.

The mesh's modes are spread as follows, per atom of the crystal. Each mode is divided among the elements by their shares of its kinetic energy.

| Frequency (THz) | All | Rb | Yb | Au |
| --- | --- | --- | --- | --- |
| 0.00 to 0.16 | 0.0009 | 0.0001 | 0.0002 | 0.0006 |
| 0.16 to 0.32 | 0.0035 | 0.0003 | 0.0007 | 0.0024 |
| 0.32 to 0.48 | 0.0110 | 0.0008 | 0.0023 | 0.0079 |
| 0.48 to 0.65 | 0.0181 | 0.0014 | 0.0036 | 0.0131 |
| 0.65 to 0.81 | 0.0388 | 0.0029 | 0.0068 | 0.0291 |
| 0.81 to 0.97 | 0.1246 | 0.0091 | 0.0133 | 0.1022 |
| 0.97 to 1.13 | 0.0660 | 0.0101 | 0.0053 | 0.0506 |
| 1.13 to 1.29 | 0.1127 | 0.0288 | 0.0104 | 0.0736 |
| 1.29 to 1.45 | 0.1581 | 0.0365 | 0.0191 | 0.1026 |
| 1.45 to 1.61 | 0.1421 | 0.0409 | 0.0170 | 0.0842 |
| 1.61 to 1.78 | 0.1502 | 0.0454 | 0.0202 | 0.0846 |
| 1.78 to 1.94 | 0.2252 | 0.0437 | 0.0294 | 0.1522 |
| 1.94 to 2.10 | 0.1564 | 0.0399 | 0.0301 | 0.0864 |
| 2.10 to 2.26 | 0.1857 | 0.0385 | 0.0586 | 0.0886 |
| 2.26 to 2.42 | 0.1680 | 0.0416 | 0.0403 | 0.0861 |
| 2.42 to 2.58 | 0.1828 | 0.0562 | 0.0356 | 0.0910 |
| 2.58 to 2.74 | 0.2118 | 0.0889 | 0.0346 | 0.0884 |
| 2.74 to 2.90 | 0.1631 | 0.0639 | 0.0319 | 0.0673 |
| 2.90 to 3.07 | 0.0985 | 0.0205 | 0.0324 | 0.0457 |
| 3.07 to 3.23 | 0.1004 | 0.0136 | 0.0522 | 0.0346 |
| 3.23 to 3.39 | 0.0855 | 0.0049 | 0.0439 | 0.0367 |
| 3.39 to 3.55 | 0.1376 | 0.0067 | 0.0605 | 0.0704 |
| 3.55 to 3.71 | 0.1411 | 0.0036 | 0.0379 | 0.0996 |
| 3.71 to 3.87 | 0.0580 | 0.0007 | 0.0046 | 0.0527 |
| 3.87 to 4.03 | 0.0277 | 0.0002 | 0.0012 | 0.0262 |
| 4.03 to 4.20 | 0.0688 | 0.0002 | 0.0023 | 0.0662 |
| 4.20 to 4.36 | 0.0415 | 0.0002 | 0.0018 | 0.0395 |
| 4.36 to 4.52 | 0.0379 | 0.0002 | 0.0014 | 0.0364 |
| 4.52 to 4.68 | 0.0420 | 0.0002 | 0.0014 | 0.0404 |
| 4.68 to 4.84 | 0.0420 | 0.0002 | 0.0012 | 0.0406 |

#### Heat capacity and entropy

With x = hν/kT, a mode adds k·x²eˣ/(eˣ − 1)² to the heat capacity, k[x/(eˣ − 1) − ln(1 − e⁻ˣ)] to the entropy, and hν/2 + kT ln(1 − e⁻ˣ) to the free energy. These are averaged over the mesh, and given per atom. The mean square frequency is 6.91 THz², which corresponds to a Debye temperature of (h/k)·√(5⟨ν²⟩/3) = 163 K.

| T (K) | Free energy (meV) | Energy (meV) | Entropy (k) | Cv (k) | Cv (J/(g K)) |
| --- | --- | --- | --- | --- | --- |
| 0 | 15.10 | 15.10 | 0.0000 | 0.0000 | 0.0000 |
| 30 | 14.63 | 16.16 | 0.5935 | 1.1468 | 0.0561 |
| 40 | 13.95 | 17.36 | 0.9889 | 1.6031 | 0.0785 |
| 50 | 12.92 | 18.89 | 1.3848 | 1.9392 | 0.0949 |
| 75 | 8.95 | 23.66 | 2.2754 | 2.4217 | 0.1185 |
| 100 | 3.24 | 29.15 | 3.0066 | 2.6466 | 0.1295 |
| 125 | −3.91 | 34.99 | 3.6111 | 2.7644 | 0.1353 |
| 150 | −12.26 | 41.02 | 4.1217 | 2.8326 | 0.1386 |
| 200 | −31.87 | 53.40 | 4.9477 | 2.9036 | 0.1421 |
| 250 | −54.64 | 65.99 | 5.5997 | 2.9376 | 0.1438 |
| 300 | −79.96 | 78.69 | 6.1371 | 2.9564 | 0.1447 |
| 350 | −107.41 | 91.46 | 6.5937 | 2.9679 | 0.1453 |
| 400 | −136.70 | 104.26 | 6.9906 | 2.9753 | 0.1456 |
| 450 | −167.59 | 117.09 | 7.3413 | 2.9805 | 0.1459 |
| 500 | −199.91 | 129.94 | 7.6556 | 2.9842 | 0.1461 |
| 600 | −268.30 | 155.68 | 8.2001 | 2.9890 | 0.1463 |
| 700 | −341.00 | 181.45 | 8.6611 | 2.9919 | 0.1464 |
| 800 | −417.39 | 207.24 | 9.0607 | 2.9938 | 0.1465 |
| 900 | −497.02 | 233.05 | 9.4134 | 2.9951 | 0.1466 |
| 1000 | −579.52 | 258.86 | 9.7290 | 2.9960 | 0.1466 |

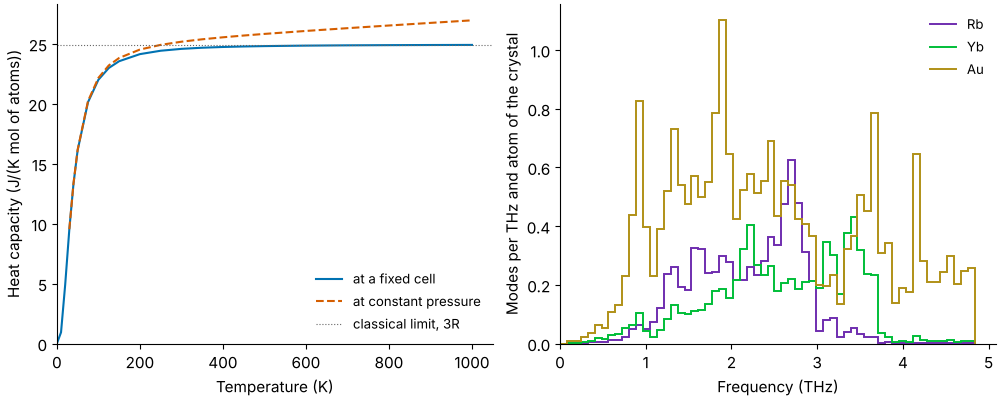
The lattice's heat capacity in S1 (left), and the density of the phonons from which it comes, divided among the elements by their shares of each mode's kinetic energy (right).

#### Stiffness

The cell was strained by ±0.6% in each of the six Voigt directions, with shears as engineering strains, and its atoms were relaxed each time. x, y and z are the Cartesian axes in which the conventional cell's unit vectors are a = (1.000, 0.000, 0.000), b = (0.000, 1.000, 0.000), c = (0.000, 0.000, 1.000). Stresses are in GPa, and positive in tension.

| Strain | xx | yy | zz | yz | xz | xy | Energy (meV/atom) | Largest shift (Å) |
| --- | --- | --- | --- | --- | --- | --- | --- | --- |
| +xx | 0.611 | 0.352 | 0.140 | 0.000 | 0.000 | 0.000 | 0.291 | 0.006 |
| −xx | −0.631 | −0.372 | −0.148 | 0.000 | 0.000 | 0.000 | 0.297 | 0.006 |
| +yy | 0.356 | 0.702 | 0.147 | 0.000 | 0.000 | 0.000 | 0.337 | 0.010 |
| −yy | −0.367 | −0.759 | −0.151 | 0.000 | 0.000 | 0.000 | 0.354 | 0.010 |
| +zz | 0.142 | 0.146 | 0.332 | 0.000 | 0.000 | 0.000 | 0.158 | 0.010 |
| −zz | −0.147 | −0.154 | −0.354 | 0.000 | 0.000 | 0.000 | 0.165 | 0.009 |
| +yz | −0.001 | −0.001 | −0.002 | 0.066 | 0.000 | 0.000 | 0.031 | 0.008 |
| −yz | −0.001 | −0.001 | −0.002 | −0.066 | 0.000 | 0.000 | 0.031 | 0.008 |
| +xz | 0.000 | 0.000 | 0.001 | 0.000 | 0.042 | 0.000 | 0.020 | 0.009 |
| −xz | 0.000 | 0.000 | 0.001 | 0.000 | −0.042 | 0.000 | 0.020 | 0.009 |
| +xy | −0.003 | 0.000 | −0.001 | 0.000 | 0.000 | 0.196 | 0.093 | 0.003 |
| −xy | −0.003 | 0.000 | −0.001 | 0.000 | 0.000 | −0.196 | 0.093 | 0.003 |

Each column of the stiffness is the difference between two such stresses over 0.012. So C₁₁ = (0.611 − (−0.631))/0.012 = 103.5 GPa. Making the matrix symmetric and giving it the relaxed structure's symmetry changes no entry by more than 0.1 GPa.

| C (GPa) | xx | yy | zz | yz | xz | xy |
| --- | --- | --- | --- | --- | --- | --- |
| xx | 103.5 | 60.3 | 24.0 | 0.0 | 0.0 | 0.0 |
| yy | 60.3 | 121.8 | 24.9 | 0.0 | 0.0 | 0.0 |
| zz | 24.0 | 24.9 | 57.2 | 0.0 | 0.0 | 0.0 |
| yz | 0.0 | 0.0 | 0.0 | 11.0 | 0.0 | 0.0 |
| xz | 0.0 | 0.0 | 0.0 | 0.0 | 7.0 | 0.0 |
| xy | 0.0 | 0.0 | 0.0 | 0.0 | 0.0 | 32.7 |

Its least eigenvalue is 7.0 GPa, so it resists every strain. Its inverse is the compliance S, and one over the sum of S's upper left nine entries is the static bulk modulus under even pressure, 45.8 GPa.

#### Grüneisen parameters

The force constants were calculated again in each of the twelve strained cells. A mode with eigenvector e and angular frequency ω then has γᵢ = −⟨e|∂D/∂εᵢ|e⟩/(2ω²) = −∂ln ω/∂εᵢ, where D is the dynamical matrix, and its volume parameter is the mean of γ along x, y and z. The optical modes at Γ are these. Each tensor is given the relaxed structure's symmetry, since a supercell can have less. Modes within 0.005 THz share their mean. No separate long-range electric term is added to the phonons, so the splitting of longitudinal from transverse optical modes is missing at Γ and rough near it.

| Mode | THz | Mostly | γ xx | γ yy | γ zz | γ volume |
| --- | --- | --- | --- | --- | --- | --- |
| 4 | 0.80 | Au 84% | 5.94 | −0.59 | −1.58 | 1.25 |
| 5 | 1.10 | Au 92% | 1.13 | 0.60 | 1.61 | 1.11 |
| 6 | 1.18 | Au 97% | 1.09 | −1.05 | 1.20 | 0.41 |
| 7 | 1.25 | Rb 90% | 0.86 | 3.72 | 3.88 | 2.82 |
| 8 | 1.38 | Au 94% | −0.18 | 0.39 | 1.40 | 0.54 |
| 9 | 1.55 | Rb 86% | 3.36 | 1.39 | 0.53 | 1.76 |
| 10 | 1.90 | Au 84% | 1.81 | 0.87 | 0.46 | 1.04 |
| 11 | 2.02 | Au 58% | −0.34 | 0.92 | 0.05 | 0.21 |
| 12 | 2.12 | Au 82% | 2.28 | 0.49 | 1.65 | 1.47 |
| 13 | 2.32 | Yb 68% | 3.51 | −0.44 | 1.83 | 1.63 |
| 14 | 2.36 | Rb 92% | 1.82 | 1.74 | 0.83 | 1.46 |
| 15 | 2.37 | Au 61% | 3.86 | 0.84 | 0.52 | 1.74 |
| 16 | 2.45 | Au 100% | 4.00 | 2.98 | 0.41 | 2.46 |
| 17 | 2.46 | Au 100% | 4.00 | 2.98 | 0.41 | 2.46 |
| 18 | 2.49 | Rb 76% | 1.07 | 2.02 | 4.69 | 2.59 |
| 19 | 2.55 | Yb 78% | 2.60 | 1.02 | 1.28 | 1.63 |
| 20 | 2.57 | Au 83% | 1.21 | 0.56 | 1.53 | 1.10 |
| 21 | 2.67 | Rb 53% | 1.25 | 1.54 | 2.31 | 1.70 |
| 22 | 2.94 | Rb 83% | 1.98 | 1.74 | 4.46 | 2.73 |
| 23 | 2.99 | Yb 66% | 0.23 | 1.96 | 1.56 | 1.25 |
| 24 | 3.27 | Au 58% | 1.63 | 2.74 | 0.78 | 1.72 |
| 25 | 3.38 | Yb 76% | 0.53 | 0.82 | 1.59 | 0.98 |
| 26 | 3.59 | Yb 59% | 1.59 | 2.26 | 0.92 | 1.59 |
| 27 | 4.20 | Au 99% | 4.07 | 2.99 | 0.42 | 2.49 |
| 28 | 4.22 | Au 95% | 4.02 | 2.86 | 0.49 | 2.46 |
| 29 | 4.47 | Au 99% | 1.11 | 6.26 | 0.44 | 2.61 |
| 30 | 4.60 | Au 92% | 1.19 | 5.59 | 0.66 | 2.48 |

Over the whole mesh, with the branches numbered by frequency at each wave vector:

| Branch | Range (THz) | Mean γ | Its standard deviation | Heat capacity at 300 K (k) | Mostly |
| --- | --- | --- | --- | --- | --- |
| 1 | 0.15 to 0.99 | 0.36 | 0.64 | 0.999 | Au 79% |
| 2 | 0.15 to 1.09 | 0.48 | 0.78 | 0.998 | Au 81% |
| 3 | 0.31 to 1.38 | 1.32 | 0.62 | 0.997 | Au 59% |
| 4 | 0.76 to 1.41 | 1.01 | 0.51 | 0.997 | Au 71% |
| 5 | 0.95 to 1.58 | 1.22 | 0.39 | 0.996 | Au 67% |
| 6 | 1.17 to 1.65 | 1.26 | 0.44 | 0.995 | Au 65% |
| 7 | 1.27 to 1.77 | 1.54 | 0.40 | 0.995 | Au 55% |
| 8 | 1.38 to 1.87 | 1.44 | 0.44 | 0.994 | Au 62% |
| 9 | 1.56 to 1.92 | 1.44 | 0.26 | 0.993 | Au 61% |
| 10 | 1.68 to 1.99 | 1.39 | 0.33 | 0.993 | Au 64% |
| 11 | 1.84 to 2.11 | 1.33 | 0.50 | 0.992 | Au 59% |
| 12 | 1.87 to 2.20 | 1.44 | 0.45 | 0.991 | Au 59% |
| 13 | 2.02 to 2.33 | 1.56 | 0.25 | 0.990 | Au 50% |
| 14 | 2.10 to 2.43 | 1.69 | 0.18 | 0.989 | Au 45% |
| 15 | 2.17 to 2.49 | 1.79 | 0.33 | 0.989 | Au 55% |
| 16 | 2.26 to 2.53 | 1.95 | 0.21 | 0.988 | Au 52% |
| 17 | 2.29 to 2.72 | 2.00 | 0.20 | 0.987 | Au 52% |
| 18 | 2.40 to 2.79 | 1.96 | 0.23 | 0.986 | Rb 43% |
| 19 | 2.51 to 2.90 | 1.95 | 0.34 | 0.985 | Rb 46% |
| 20 | 2.57 to 2.90 | 2.00 | 0.31 | 0.984 | Rb 44% |
| 21 | 2.62 to 3.01 | 1.95 | 0.23 | 0.983 | Au 51% |
| 22 | 2.69 to 3.04 | 1.98 | 0.25 | 0.982 | Au 43% |
| 23 | 3.00 to 3.26 | 1.54 | 0.25 | 0.979 | Yb 52% |
| 24 | 3.07 to 3.45 | 1.58 | 0.34 | 0.977 | Yb 55% |
| 25 | 3.33 to 3.63 | 1.84 | 0.41 | 0.975 | Au 57% |
| 26 | 3.33 to 3.67 | 1.83 | 0.40 | 0.974 | Au 55% |
| 27 | 3.62 to 4.19 | 2.42 | 0.25 | 0.970 | Au 87% |
| 28 | 3.65 to 4.21 | 2.38 | 0.22 | 0.969 | Au 85% |
| 29 | 4.13 to 4.83 | 2.50 | 0.07 | 0.959 | Au 98% |
| 30 | 4.13 to 4.84 | 2.44 | 0.05 | 0.958 | Au 94% |

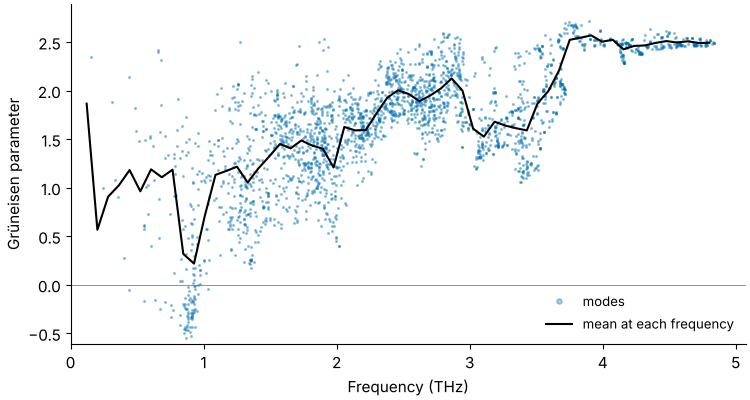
The volume Grüneisen parameters of 2,500 modes of S1 picked at random from the mesh, of which 0 lie outside the plot. A positive one softens as the crystal swells. Modes with a negative one hold 2.5% of the heat capacity at 300 K.

#### Expansion to first order

Warming at a fixed cell builds up a thermal pressure, positive in compression, whose slope with temperature is Σ c·γᵢ/V over the modes, where c is a mode's heat capacity. Letting the cell yield turns that into α = S·Σ c·γ/V. At 300 K, Cv = 2.9564 k per atom and V = 25.259 Å³ per atom, so Cv/V = 1.6160 MPa/K.

| Direction | γ, weighted by heat capacity | Thermal pressure's slope (MPa/K) | α (10⁻⁶/K) |
| --- | --- | --- | --- |
| xx | 1.789 | 2.891 | 14.83 |
| yy | 1.906 | 3.081 | 13.18 |
| zz | 1.251 | 2.022 | 23.39 |
| yz | 0.000 | 0.000 | 0.00 |
| xz | 0.000 | 0.000 | 0.00 |
| xy | 0.000 | 0.000 | 0.00 |

The first three add up to a volume coefficient of 51.4×10⁻⁶/K, and the shears are engineering strains. The tensor's principal values are 13.2, 14.8, 23.4×10⁻⁶/K. Zero-point motion alone swells the static cell by 0.32% in volume. The heat capacity at constant pressure adds T·V·α·C·α, which is 0.0718 k per atom at 300 K.

| T (K) | γ = αBV/Cv | α along a (10⁻⁶/K) | along b | along c | α volume | Volume over the static one (%) | Cp (J/(K mol of atoms)) |
| --- | --- | --- | --- | --- | --- | --- | --- |
| 30 | 1.335 | 5.64 | 1.74 | 10.91 | 18.29 | 0.337 | 9.542 |
| 40 | 1.382 | 7.91 | 3.96 | 14.60 | 26.47 | 0.359 | 13.349 |
| 50 | 1.407 | 9.61 | 5.89 | 17.10 | 32.60 | 0.389 | 16.161 |
| 75 | 1.434 | 12.09 | 9.07 | 20.34 | 41.50 | 0.483 | 20.230 |
| 100 | 1.444 | 13.24 | 10.73 | 21.69 | 45.66 | 0.593 | 22.160 |
| 125 | 1.448 | 13.84 | 11.64 | 22.36 | 47.84 | 0.710 | 23.198 |
| 150 | 1.451 | 14.19 | 12.18 | 22.73 | 49.10 | 0.831 | 23.822 |
| 200 | 1.453 | 14.56 | 12.75 | 23.11 | 50.42 | 1.080 | 24.524 |
| 250 | 1.454 | 14.73 | 13.03 | 23.29 | 51.05 | 1.334 | 24.915 |
| 300 | 1.455 | 14.83 | 13.18 | 23.39 | 51.39 | 1.590 | 25.178 |
| 350 | 1.455 | 14.88 | 13.27 | 23.45 | 51.61 | 1.848 | 25.379 |
| 400 | 1.456 | 14.92 | 13.34 | 23.49 | 51.74 | 2.106 | 25.546 |
| 450 | 1.456 | 14.95 | 13.38 | 23.51 | 51.84 | 2.365 | 25.693 |
| 500 | 1.456 | 14.97 | 13.41 | 23.53 | 51.91 | 2.625 | 25.828 |
| 600 | 1.456 | 14.99 | 13.45 | 23.56 | 52.00 | 3.144 | 26.076 |
| 700 | 1.456 | 15.01 | 13.47 | 23.57 | 52.05 | 3.665 | 26.307 |
| 800 | 1.456 | 15.02 | 13.49 | 23.58 | 52.09 | 4.185 | 26.529 |
| 900 | 1.456 | 15.02 | 13.50 | 23.59 | 52.11 | 4.706 | 26.747 |
| 1000 | 1.456 | 15.03 | 13.51 | 23.59 | 52.13 | 5.228 | 26.961 |

Under 30 K the mesh is too coarse for the few modes that count.

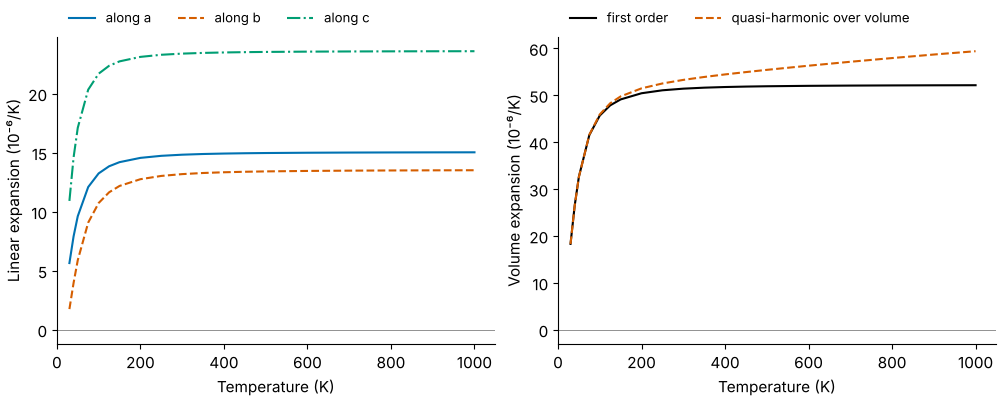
The coefficients of thermal expansion of S1, along the conventional cell's axes to first order (left) and of its volume (right). The quasi-harmonic curve ends where its least free energy leaves the volumes in the fit, or at 1,000 K.

#### The quasi-harmonic approximation over volume

At each of these volumes the cell's shape and the atoms were relaxed in the static potential, and the phonons were calculated again. Energies are in meV per atom, the static one being measured from the static minimum.

| Change (%) | Volume (Å³/atom) | Static energy | Static pressure (GPa) | Lowest mode (THz) | Mean (THz) | Phonons' free energy at 0 K | 300 K | 600 K | 900 K | In the fit |
| --- | --- | --- | --- | --- | --- | --- | --- | --- | --- | --- |
| −3.5 | 24.375 | 4.85 | 1.841 | 0.15 | 2.575 | 15.97 | −75.73 | −259.94 | −484.51 | yes |
| −2.0 | 24.754 | 1.52 | 0.991 | 0.15 | 2.513 | 15.59 | −77.56 | −263.54 | −489.91 | yes |
| −1.0 | 25.006 | 0.37 | 0.476 | 0.15 | 2.473 | 15.34 | −78.78 | −265.96 | −493.52 | yes |
| 0.0 | 25.259 | 0.00 | 0.000 | 0.15 | 2.434 | 15.10 | −79.96 | −268.29 | −497.02 | yes |
| 1.0 | 25.512 | 0.35 | −0.441 | 0.15 | 2.399 | 14.88 | −81.07 | −270.49 | −500.30 | yes |
| 2.0 | 25.764 | 1.37 | −0.849 | 0.14 | 2.366 | 14.67 | −82.08 | −272.48 | −503.29 | yes |
| 3.5 | 26.143 | 4.07 | −1.418 | 0.14 | 2.316 | 14.37 | −83.71 | −275.70 | −508.10 | yes |
| 5.0 | 26.522 | 8.00 | −1.891 | 0.13 | 2.269 | 14.08 | −85.32 | −278.90 | −512.89 | yes |
| 7.0 | 27.027 | 14.72 | −2.320 | 0.10 | 2.220 | 13.77 | −87.27 | −282.76 | −518.67 | yes |
| 9.5 | 27.659 | 24.22 | −2.462 | 0.06i | 2.205 | 13.68 | −87.64 | −283.40 | −519.53 | no |

Modes that are imaginary or under 0.1 THz are left out of the sums, and take their entropy with them. So the fit uses the longest run of volumes round the static one in which a real lowest mode keeps a third of its frequency, the share that is left out changes by under 0.05%, the cell relaxed, and the results lie on smooth curves.

The static energy is fitted by a third-order Birch–Murnaghan curve, which gives the calculated pressures within 0.09 GPa, and the phonons' free energy by a parabola, which misses it at 300 K by at most 0.064 meV per atom. Their sum F is least at the equilibrium volume. There B = V·∂²F/∂V², α = (∂s/∂V)/B with s the entropy, and Cp = Cv + T·V·B·α².

| T (K) | Volume (Å³/atom) | B (GPa) | α volume (10⁻⁶/K) | The same to first order | Cp (J/(K mol of atoms)) |
| --- | --- | --- | --- | --- | --- |
| 0 | 25.3331 | 45.7 | 0.0 | 0.0 | 0.000 |
| 50 | 25.3510 | 45.4 | 32.6 | 32.6 | 16.225 |
| 75 | 25.3749 | 45.1 | 41.6 | 41.5 | 20.280 |
| 100 | 25.4027 | 44.8 | 45.9 | 45.7 | 22.195 |
| 125 | 25.4332 | 44.5 | 48.3 | 47.8 | 23.221 |
| 150 | 25.4644 | 44.2 | 49.7 | 49.1 | 23.836 |
| 200 | 25.5287 | 43.6 | 51.5 | 50.4 | 24.522 |
| 250 | 25.5950 | 43.0 | 52.5 | 51.0 | 24.902 |
| 300 | 25.6633 | 42.4 | 53.3 | 51.4 | 25.156 |
| 350 | 25.7323 | 41.8 | 53.9 | 51.6 | 25.349 |
| 400 | 25.8019 | 41.2 | 54.4 | 51.7 | 25.510 |
| 450 | 25.8722 | 40.7 | 54.9 | 51.8 | 25.653 |
| 500 | 25.9438 | 40.1 | 55.4 | 51.9 | 25.783 |
| 600 | 26.0890 | 39.0 | 56.3 | 52.0 | 26.024 |
| 700 | 26.2375 | 37.9 | 57.1 | 52.1 | 26.250 |
| 800 | 26.3887 | 36.8 | 57.9 | 52.1 | 26.468 |
| 900 | 26.5432 | 35.8 | 58.7 | 52.1 | 26.681 |
| 1000 | 26.7003 | 34.8 | 59.4 | 52.1 | 26.889 |

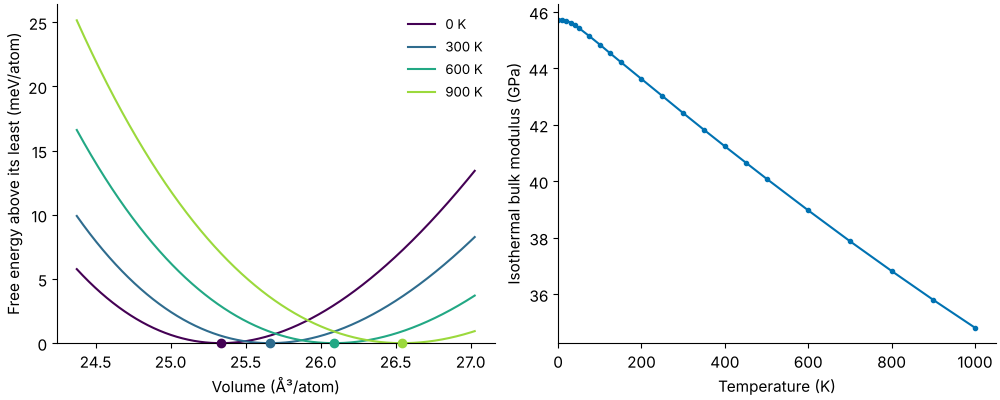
The fitted quasi-harmonic free energy of S1 against volume, each curve measured from its own lowest value, with a dot on each minimum that lies inside the range (left). The bulk modulus is the curvature at the minimum (right).

#### Error bars

The first-order calculation was repeated with a supercell of 680 atoms, a mesh of 12×10×6 and strains of ±1.0%. Its lowest mode is 0.20 THz. At 300 K the two runs give the following.

| Run | α along a (10⁻⁶/K) | along b | along c | α volume | γ = αBV/Cv | Static B (GPa) | Cp (J/(K mol of atoms)) | Entropy (J/(K mol of atoms)) |
| --- | --- | --- | --- | --- | --- | --- | --- | --- |
| Main | 14.83 | 13.18 | 23.39 | 51.39 | 1.46 | 45.75 | 25.18 | 51.03 |
| Repeated | 14.45 | 13.21 | 23.96 | 51.62 | 1.46 | 45.86 | 25.18 | 51.03 |

The fit over volume was repeated without an outer volume.

| Fit | B (GPa) | α volume (10⁻⁶/K) |
| --- | --- | --- |
| All volumes | 42.42 | 53.26 |
| Without the smallest | 42.62 | 52.88 |
| Without the largest | 43.10 | 52.31 |

| Value | Source | Arithmetic | Change |
| --- | --- | --- | --- |
| Volume expansion, first order (10⁻⁶/K) | supercell, mesh and strain | 51.62 − 51.39 | 0.23 |
| Volume expansion, first order (10⁻⁶/K) | the two theories | 53.26 − 51.39 | 1.87 |
| Volume expansion, quasi-harmonic over volume (10⁻⁶/K) | the two theories | 51.39 − 53.26 | −1.87 |
| Volume expansion, quasi-harmonic over volume (10⁻⁶/K) | the fit's range | 52.31 − 53.26 | −0.95 |
| Grüneisen parameter, αBV/Cv | supercell, mesh and strain | 1.46 − 1.46 | 0.00 |
| Grüneisen parameter, αBV/Cv | the two theories | 1.87 × 0.0283, which is BV/Cv in 10⁶ K | 0.05 |
| Cp (J/(K mol of atoms)) | supercell, mesh and strain | 25.18 − 25.18 | 0.00 |
| Cp (J/(K mol of atoms)) | the expansion's bar | 2 × 1.88/51.39 × 0.60, which is Cp − Cv | 0.04 |
| Vibrational entropy (J/(K mol of atoms)) | supercell, mesh and strain | 51.03 − 51.03 | 0.00 |
| Static bulk modulus (GPa) | supercell, mesh and strain | 45.86 − 45.75 | 0.11 |
| Bulk modulus, quasi-harmonic over volume (GPa) | the fit's range | 43.10 − 42.42 | 0.68 |

A value's bar is the root of the sum of the squares of its changes, and at least one in the last place that is printed.

### The polymorph's values

| At 300 K | Value | Error bar | The bar covers |
| --- | --- | --- | --- |
| Volume expansion, first order (10⁻⁶/K) | 51.4 | ±1.9 | supercell, mesh and strain; the two theories |
| Volume expansion, quasi-harmonic over volume (10⁻⁶/K) | 53.3 | ±2.1 | the two theories; the fit's range |
| Grüneisen parameter, αBV/Cv | 1.46 | ±0.05 | supercell, mesh and strain; the two theories |
| Cp (J/(K mol of atoms)) | 25.18 | ±0.04 | supercell, mesh and strain; the expansion's bar |
| Vibrational entropy (J/(K mol of atoms)) | 51.03 | ±0.01 | supercell, mesh and strain |
| Static bulk modulus (GPa) | 45.8 | ±0.1 | supercell, mesh and strain |
| Bulk modulus, quasi-harmonic over volume (GPa) | 42.4 | ±0.7 | the fit's range |
| Cp (J/(g K)) | 0.148 | ±0.001 | supercell, mesh and strain; the expansion's bar |
| Debye temperature of the hot limit, from the mean square frequency (K) | 163 | not calculated | nothing |

The linear expansion of S1 at 300 K, to first order and in 10⁻⁶/K, is:

| Run | Along a | Along b | Along c | Least principal value | Middle | Greatest |
| --- | --- | --- | --- | --- | --- | --- |
| Main | 14.8 | 13.2 | 23.4 | 13.2 | 14.8 | 23.4 |
| Repeated with other settings | 14.4 | 13.2 | 24.0 | 13.2 | 14.4 | 24.0 |

No bar covers anharmonicity beyond the quasi-harmonic level or the functional's error. No separate long-range electric term is added to the phonons, so the splitting of longitudinal from transverse optical modes is missing at Γ and rough near it. Values above room temperature assume that the phase survives. The electrons' heat capacity is left out.

## Thermal conductivity of the lattice of polymorph S1

The phonons here are calculated in the learned interatomic potential that was used for the structure search.

Phonons carry heat in two ways. Each mode travels as a particle until it is scattered, which gives κ = Σ c·v·v·τ/V from its heat capacity c, group velocity v and lifetime τ. Where branches lie closer together than their widths, heat also passes between them like a wave. That second part, the coherence, comes from the terms of the Green–Kubo formula that join two different branches at one wave vector, each weighted by a Lorentzian of their difference in frequency with the sum of their widths. It is negligible in simple crystals, but its share grows with temperature, and it can dominate in large or soft cells. Both need the modes' widths, and so the cubic part of the energy.

### Polymorph S1

The structure (10 atoms in the primitive cell) is at rest in the potential, and its harmonic constants come from a supercell of 1630 atoms.

#### How anharmonic it is

Six supercells were drawn at each temperature from the harmonic phonons' own distribution of displacements, with zero-point motion and without modes under 0.3 THz. The measure is the rms of the force that the harmonic constants miss, over the rms of the whole force. The test's supercell is smaller than the phonons', and has harmonic constants of its own. Perturbation theory is taken here to be rough where that passes 0.4.

| T (K) | All atoms | Rb | Yb | Au |
| --- | --- | --- | --- | --- |
| 100 | 0.161 | 0.144 | 0.149 | 0.166 |
| 300 | 0.266 | 0.227 | 0.251 | 0.273 |
| 600 | 0.383 | 0.398 | 0.380 | 0.382 |

#### Third-order force constants

Each atom of the primitive cell was moved by ±0.03 Å along each axis, together with each atom within 6.35 Å of it, in a supercell of 80 atoms. That took 15,912 supercells. From the force F on a third atom, Φ = −[F(+,+) − F(+,−) − F(−,+) + F(−,−)]/(4h²), where h is the step. The constants were kept for the 11,650 ordered sets of three atoms, the first in the primitive cell, that all lie within that range of one another. They should not depend on the order of the three, and averaging over the orders changed them by 1.08%. They should also sum to zero over any one atom, since moving the whole crystal costs nothing. The cut-off breaks that rule slightly, and restoring it changed them by 0.95%.

#### Widths

A mode decays into two others, or merges with one, at a rate given by the golden rule, and its width is that rate over 2π. The sum runs over a mesh of 1001 wave vectors, of which 168 are distinct, with tetrahedra for the conservation of energy. Natural isotopes add a width that doesn't depend on temperature. Widths here are full widths in THz, and a lifetime is τ = 1/(2π × width). These are the optical modes at Γ. The rule fails for a mode that is wider than its frequency, and overstates the isotopes' width in a flat branch. No separate long-range electric term is added to the phonons, so the splitting of longitudinal from transverse optical modes is missing at Γ and rough near it.

| Mode | THz | Width at 100 K | 300 K | 600 K | From isotopes | Lifetime at 300 K (ps) |
| --- | --- | --- | --- | --- | --- | --- |
| 4 | 0.80 | 0.0104 | 0.0329 | 0.0661 | 0.0000 | 4.84 |
| 5 | 1.10 | 0.0070 | 0.0228 | 0.0459 | 0.0000 | 6.99 |
| 6 | 1.18 | 0.0167 | 0.0530 | 0.1065 | 0.0000 | 3.00 |
| 7 | 1.25 | 0.0094 | 0.0302 | 0.0607 | 0.0002 | 5.24 |
| 8 | 1.38 | 0.0198 | 0.0635 | 0.1278 | 0.0000 | 2.51 |
| 9 | 1.55 | 0.0096 | 0.0307 | 0.0617 | 0.0001 | 5.17 |
| 10 | 1.90 | 0.0235 | 0.0717 | 0.1437 | 0.0000 | 2.22 |
| 11 | 2.02 | 0.0096 | 0.0308 | 0.0619 | 0.0002 | 5.14 |
| 12 | 2.12 | 0.0194 | 0.0628 | 0.1265 | 0.0000 | 2.53 |
| 13 | 2.32 | 0.0192 | 0.0597 | 0.1199 | 0.0004 | 2.65 |
| 14 | 2.36 | 0.0102 | 0.0309 | 0.0619 | 0.0006 | 5.05 |
| 15 | 2.37 | 0.0194 | 0.0644 | 0.1301 | 0.0001 | 2.47 |
| 16 | 2.45 | 0.0136 | 0.0450 | 0.0910 | 0.0000 | 3.53 |
| 17 | 2.46 | 0.0181 | 0.0587 | 0.1183 | 0.0000 | 2.71 |
| 18 | 2.49 | 0.0325 | 0.0965 | 0.1928 | 0.0004 | 1.64 |
| 19 | 2.55 | 0.0126 | 0.0389 | 0.0780 | 0.0003 | 4.06 |
| 20 | 2.57 | 0.0163 | 0.0527 | 0.1063 | 0.0000 | 3.02 |
| 21 | 2.67 | 0.0157 | 0.0469 | 0.0938 | 0.0004 | 3.36 |
| 22 | 2.94 | 0.0138 | 0.0404 | 0.0805 | 0.0010 | 3.85 |
| 23 | 2.99 | 0.0300 | 0.0892 | 0.1784 | 0.0003 | 1.78 |
| 24 | 3.27 | 0.0303 | 0.0884 | 0.1764 | 0.0003 | 1.79 |
| 25 | 3.38 | 0.0218 | 0.0632 | 0.1260 | 0.0029 | 2.41 |
| 26 | 3.59 | 0.0430 | 0.1232 | 0.2454 | 0.0009 | 1.28 |
| 27 | 4.20 | 0.0656 | 0.1844 | 0.3664 | 0.0000 | 0.863 |
| 28 | 4.22 | 0.0681 | 0.1914 | 0.3804 | 0.0000 | 0.831 |
| 29 | 4.47 | 0.0607 | 0.1693 | 0.3361 | 0.0000 | 0.940 |
| 30 | 4.60 | 0.0812 | 0.2269 | 0.4507 | 0.0000 | 0.701 |

Over the whole mesh at 300 K, with the branches numbered by frequency and the means weighted by heat capacity:

| Branch | Mean THz | Heat capacity (kJ/(m³ K)) | Mean speed (km/s) | Mean width (THz) | Particle conductivity (mW/(m K)) |
| --- | --- | --- | --- | --- | --- |
| 1 | 0.77 | 54.5 | 0.672 | 0.0298 | 147.4 |
| 2 | 0.87 | 54.5 | 0.577 | 0.0364 | 147.7 |
| 3 | 1.14 | 54.4 | 0.691 | 0.0361 | 176.6 |
| 4 | 1.23 | 54.5 | 0.599 | 0.0357 | 48.4 |
| 5 | 1.36 | 54.4 | 0.621 | 0.0388 | 41.9 |
| 6 | 1.47 | 54.4 | 0.595 | 0.0398 | 39.4 |
| 7 | 1.58 | 54.4 | 0.538 | 0.0422 | 23.8 |
| 8 | 1.69 | 54.3 | 0.700 | 0.0485 | 45.6 |
| 9 | 1.79 | 54.3 | 0.525 | 0.0509 | 21.5 |
| 10 | 1.86 | 54.3 | 0.531 | 0.0537 | 20.1 |
| 11 | 1.95 | 54.2 | 0.412 | 0.0469 | 14.4 |
| 12 | 2.02 | 54.2 | 0.482 | 0.0577 | 15.8 |
| 13 | 2.15 | 54.1 | 0.519 | 0.0668 | 19.2 |
| 14 | 2.23 | 54.1 | 0.549 | 0.0632 | 26.6 |
| 15 | 2.33 | 54.0 | 0.551 | 0.0589 | 21.2 |
| 16 | 2.40 | 54.0 | 0.470 | 0.0644 | 13.9 |
| 17 | 2.50 | 53.9 | 0.591 | 0.0632 | 25.2 |
| 18 | 2.59 | 53.9 | 0.481 | 0.0621 | 13.7 |
| 19 | 2.68 | 53.8 | 0.386 | 0.0765 | 7.1 |
| 20 | 2.73 | 53.8 | 0.388 | 0.0705 | 8.3 |
| 21 | 2.83 | 53.7 | 0.397 | 0.0717 | 8.1 |
| 22 | 2.90 | 53.7 | 0.351 | 0.0751 | 6.0 |
| 23 | 3.12 | 53.5 | 0.331 | 0.0664 | 5.6 |
| 24 | 3.30 | 53.4 | 0.527 | 0.0797 | 14.7 |
| 25 | 3.47 | 53.3 | 0.433 | 0.0967 | 7.1 |
| 26 | 3.53 | 53.2 | 0.400 | 0.1112 | 7.5 |
| 27 | 3.81 | 53.0 | 0.587 | 0.1305 | 10.5 |
| 28 | 3.83 | 53.0 | 0.546 | 0.1325 | 9.7 |
| 29 | 4.42 | 52.4 | 0.697 | 0.2036 | 8.4 |
| 30 | 4.47 | 52.4 | 0.745 | 0.1995 | 9.7 |

The heat capacity comes to 1.62 MJ/(m³ K), and the last column to 0.965 W/(m K). The mean mode moves at 0.53 km/s and has a width of 0.073 THz, against a mean spacing between branches of 4.84/30 = 0.16 THz. Weighted by the particle conductivity, the median speed is 1.18 km/s, the median lifetime 5.4 ps and the median mean free path 6.9 nm.

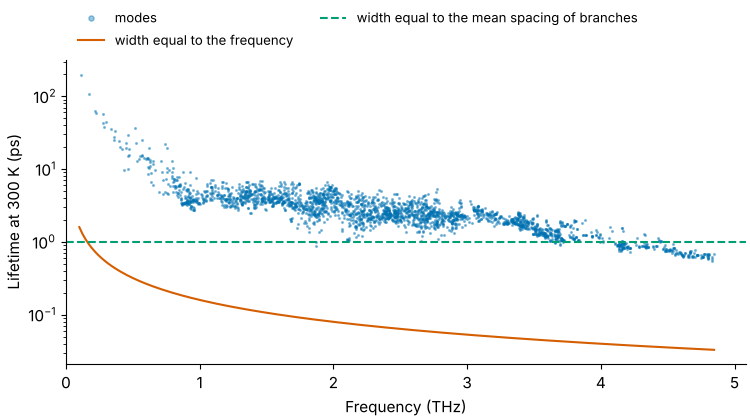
The lifetimes at 300 K of 2,500 modes of S1, picked at random from the mesh's distinct wave vectors. Modes below the dashed line overlap their neighbours, as do some above it where branches crowd. Below the solid line a mode would hardly oscillate, and none of those drawn lies there.

#### The conductivity

Conductivities are in W/(m K). x, y and z are the Cartesian axes in which the conventional cell's unit vectors are a = (1.000, 0.000, 0.000), b = (0.000, 1.000, 0.000), c = (0.000, 0.000, 1.000).

| T (K) | xx | yy | zz | yz | xz | xy | Mean as particles | Mean between branches | Mean in total | Width ÷ frequency, capped at 100%, mean by heat capacity |
| --- | --- | --- | --- | --- | --- | --- | --- | --- | --- | --- |
| 50 | 7.772 | 8.390 | 2.727 | 0.000 | 0.000 | 0.000 | 6.250 | 0.046 | 6.296 | 0.4% |
| 100 | 3.729 | 4.088 | 1.206 | 0.000 | 0.000 | 0.000 | 2.927 | 0.081 | 3.008 | 1.0% |
| 150 | 2.521 | 2.781 | 0.802 | 0.000 | 0.000 | 0.000 | 1.936 | 0.099 | 2.035 | 1.5% |
| 200 | 1.929 | 2.137 | 0.613 | 0.000 | 0.000 | 0.000 | 1.449 | 0.110 | 1.559 | 2.0% |
| 300 | 1.341 | 1.498 | 0.431 | 0.000 | 0.000 | 0.000 | 0.965 | 0.125 | 1.090 | 2.9% |
| 400 | 1.049 | 1.181 | 0.344 | 0.000 | 0.000 | 0.000 | 0.724 | 0.134 | 0.858 | 3.9% |
| 500 | 0.874 | 0.991 | 0.292 | 0.000 | 0.000 | 0.000 | 0.579 | 0.140 | 0.719 | 4.9% |
| 600 | 0.758 | 0.865 | 0.259 | 0.000 | 0.000 | 0.000 | 0.483 | 0.145 | 0.627 | 5.9% |
| 750 | 0.642 | 0.738 | 0.226 | 0.000 | 0.000 | 0.000 | 0.386 | 0.149 | 0.535 | 7.4% |
| 900 | 0.564 | 0.652 | 0.204 | 0.000 | 0.000 | 0.000 | 0.322 | 0.152 | 0.473 | 8.9% |

At 300 K the principal values are 0.431, 1.34 and 1.50, and the terms between branches give 11% of the mean. From 300 to 600 K the mean goes as T to the power −0.80, where particles with a classical heat capacity would give −1. The value at 50 K hangs on few modes, and is the least sure.

With the heat capacity C, the mean conductivity gives the diffusivity κ/C, which sets how fast a change of temperature spreads, and the effusivity √(κC), which sets how much heat a surface takes up.

| T (K) | κ (W/(m K)) | C (MJ/(m³ K)) | Diffusivity (mm²/s) | Effusivity (W √s/(m² K)) |
| --- | --- | --- | --- | --- |
| 100 | 3.01 | 1.45 | 2.08 | 2090 |
| 300 | 1.09 | 1.62 | 0.675 | 1330 |
| 600 | 0.627 | 1.63 | 0.384 | 1010 |

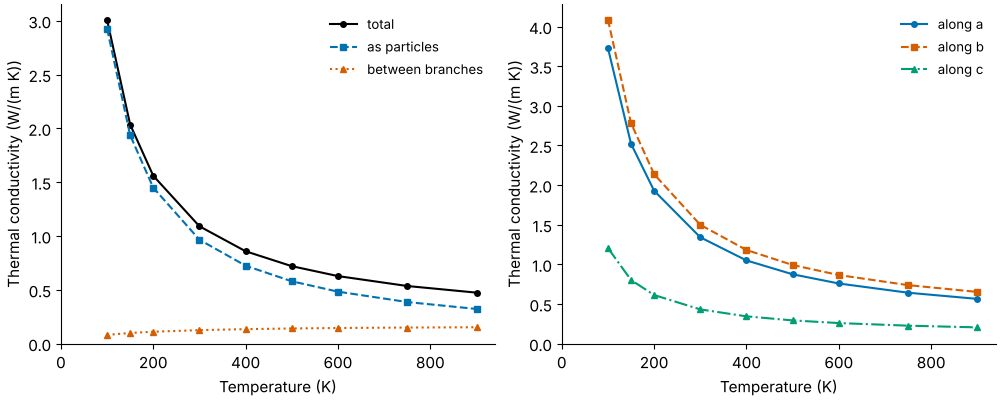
The lattice's thermal conductivity of S1, from the first run (on a mesh, with Lorentzian lines), as the mean over directions with its two parts (left), and in total along the conventional cell's axes (right).

#### Which phonons carry it

| Frequency (THz) | Particle conductivity at 300 K (mW/(m K)) |
| --- | --- |
| 0.00 to 0.24 | 22.8 |
| 0.24 to 0.48 | 122.1 |
| 0.48 to 0.73 | 170.0 |
| 0.73 to 0.97 | 127.0 |
| 0.97 to 1.21 | 66.9 |
| 1.21 to 1.45 | 69.3 |
| 1.45 to 1.70 | 79.2 |
| 1.70 to 1.94 | 62.2 |
| 1.94 to 2.18 | 49.4 |
| 2.18 to 2.42 | 52.9 |
| 2.42 to 2.67 | 44.1 |
| 2.67 to 2.91 | 21.5 |
| 2.91 to 3.15 | 10.1 |
| 3.15 to 3.39 | 14.9 |
| 3.39 to 3.64 | 15.7 |
| 3.64 to 3.88 | 9.5 |
| 3.88 to 4.12 | 8.3 |
| 4.12 to 4.36 | 10.2 |
| 4.36 to 4.61 | 6.5 |
| 4.61 to 4.85 | 2.6 |

| Mean free path up to (nm) | Share of the particle conductivity |
| --- | --- |
| 0.48 | 0.6% |
| 0.96 | 5.2% |
| 1.9 | 18.4% |
| 3.9 | 38.4% |
| 7.7 | 52.0% |
| 15 | 64.1% |
| 31 | 77.1% |
| 62 | 84.5% |
| 124 | 96.4% |

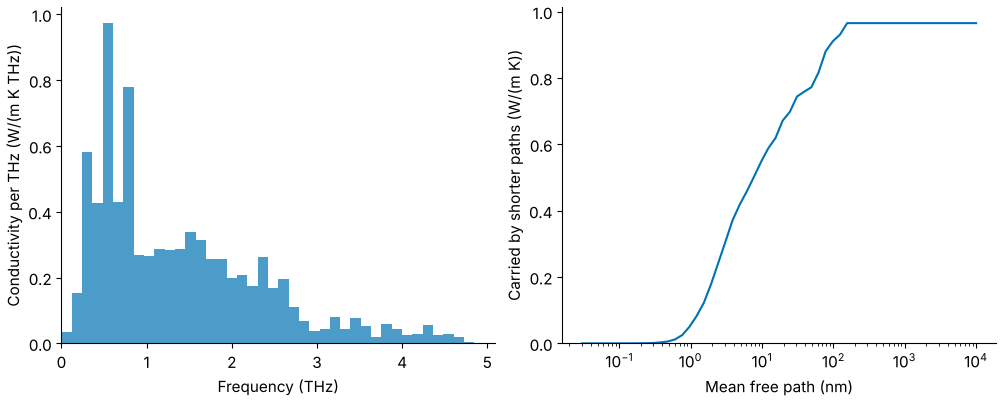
Which phonons of S1 carry the particle part of the conductivity at 300 K, by frequency (left) and accumulated over mean free path (right). Half of it comes from under 1.1 THz, and half from paths shorter than 6.9 nm.

Walls a distance L apart add a rate of about v/L to each mode. This is the mean conductivity with them, taking the terms between branches as unchanged, beside that of an isotopically pure crystal.

| T (K) | Large crystal | L = 10 nm | L = 30 nm | L = 100 nm | L = 1,000 nm | No isotopes |
| --- | --- | --- | --- | --- | --- | --- |
| 100 | 3.01 | 1.04 | 1.57 | 2.12 | 2.81 | 3.02 |
| 300 | 1.09 | 0.644 | 0.807 | 0.947 | 1.07 | 1.09 |
| 600 | 0.627 | 0.459 | 0.530 | 0.584 | 0.622 | 0.628 |

#### Convergence

At 300 K, as means over directions in W/(m K):

| Run | Wave vectors | Range of the constants (Å) | As particles | Between branches | Total |
| --- | --- | --- | --- | --- | --- |
| Main | 1001 | 6.35 | 0.965 | 0.125 | 1.090 |
| Coarser mesh | 360 | 6.35 | 0.882 | 0.146 | 1.027 |
| Coarser mesh and shorter range | 360 | 5.15 | 0.912 | 0.146 | 1.058 |

The runs' differences give an error bar on the mean at 300 K. Where the finer mesh gives more, what a mesh misses is taken to go as its spacing.

| Source | Arithmetic | Change (W/(m K)) |
| --- | --- | --- |
| Mesh, carried on to an endless one | (1.090 − 1.027)/(∛(1001/360) − 1) | 0.155 |
| Range of the constants | 1.058 − 1.027 | 0.031 |

The root of the sum of their squares is 0.158 W/(m K).

A finite mesh misses the longest sound waves, and relaxation times treat collisions that keep the crystal momentum as if they resisted the flow. Both tend to make the value too low, and leaving out four-phonon scattering and defects makes it too high.

### The polymorph's values

At 300 K the mean is 1.09 ± 0.16 W/(m K). That bar is the mean's alone, and covers the mesh and the range of the third-order constants, but those constants weren't tested against DFT for S1. It doesn't cover the harmonic supercell's size, four-phonon scattering, the shift of frequencies with temperature or defects, which may matter more.

At 300 K S1 conducts 1.34, 1.50 and 0.431 W/(m K) along its conventional axes a, b and c. Half of its particle part comes from mean free paths under 6.9 nm, and grains of 30 nm would bring the mean down to 0.807 W/(m K).

This is the lattice's part alone. If it is a metal, as in the DFT that relaxed it, the electrons carry heat too and scatter the phonons, and both are left out. No separate long-range electric term is added to the phonons, so the splitting of longitudinal from transverse optical modes is missing at Γ and rough near it. The values are for a perfect crystal, and assume that the phase survives at each temperature.



Further known sources of error: the mesh of k-points or wave vectors.

## Inelastic neutron scattering of polymorph S1

The phonons here are calculated in the learned interatomic potential that was used for the structure search.

A neutron that creates a phonon loses that phonon's energy, so the scattering at each momentum transfer Q maps the spectrum. For one mode of angular frequency ω and eigenvector e, the strength is |Σ b·exp(−Q·U·Q/2)·(Q·e)/√m|²·(n + 1)·ħ/(2ω). Σ runs over the primitive cell's N atoms, b is the natural element's coherent scattering length in pymatgen's table, U the atom's mean square displacement, m its mass and n the mode's occupation. The dynamical matrix is taken at Q with the atoms' positions in its phases, so e already holds the phase factor through which the atoms interfere. S(Q, E) is the sum of the strengths in an energy bin, averaged over the directions of Q, and divided by N and by the bin's width. Modes under 0.1 THz are left out.

### Polymorph S1

The phonons are the learned potential's, from a supercell of 1630 atoms. In each of 40 shells of Q, 0.25 1/Å thick, 100 vectors were drawn at random. The table gives S(Q, E) in thousandths of fm² per meV and atom, averaged over ranges of Q in 1/Å. Empty rows are skipped. Below the optical modes the scattering comes from few of the vectors, and is the least sure. Warming fills the low modes, but its thermal factor also weakens every one-phonon line, so the warm spectrum can lie under the cold one at high energies.

| Energy (meV) | 20 K, Q 0 to 2 | 20 K, Q 2 to 4 | 20 K, Q 4 to 6 | 20 K, Q 6 to 8 | 20 K, Q 8 to 10 | 300 K, Q 2 to 10 |
| --- | --- | --- | --- | --- | --- | --- |
| 0.0 to 0.5 | 0.1 | 2.3 | 66.5 | 0.0 | 2.3 | 184.9 |
| 0.5 to 1.0 | 0.6 | 11.6 | 40.0 | 13.1 | 207.5 | 394.6 |
| 1.0 to 1.6 | 0.8 | 53.3 | 168.7 | 70.1 | 287.5 | 868.5 |
| 1.6 to 2.1 | 1.2 | 19.6 | 102.7 | 226.1 | 263.3 | 768.4 |
| 2.1 to 2.6 | 2.6 | 38.8 | 91.4 | 298.3 | 297.3 | 819.4 |
| 2.6 to 3.1 | 3.0 | 48.8 | 169.0 | 245.1 | 439.6 | 904.5 |
| 3.1 to 3.6 | 6.3 | 93.6 | 261.2 | 529.4 | 766.9 | 1339.2 |
| 3.6 to 4.2 | 13.5 | 132.4 | 361.8 | 639.2 | 1017.6 | 1549.9 |
| 4.2 to 4.7 | 4.6 | 60.4 | 164.0 | 308.5 | 374.4 | 600.8 |
| 4.7 to 5.2 | 7.8 | 83.1 | 241.7 | 410.3 | 614.6 | 846.6 |
| 5.2 to 5.7 | 11.2 | 124.6 | 314.9 | 620.0 | 1078.5 | 1236.2 |
| 5.7 to 6.2 | 8.9 | 88.9 | 251.9 | 513.9 | 771.9 | 934.5 |
| 6.2 to 6.8 | 9.1 | 107.1 | 312.5 | 471.5 | 838.5 | 916.8 |
| 6.8 to 7.3 | 7.4 | 90.6 | 251.8 | 471.3 | 743.3 | 795.0 |
| 7.3 to 7.8 | 9.4 | 119.5 | 319.3 | 507.9 | 829.3 | 907.5 |
| 7.8 to 8.3 | 9.2 | 104.1 | 287.1 | 561.0 | 791.7 | 814.9 |
| 8.3 to 8.8 | 7.4 | 85.9 | 206.1 | 391.5 | 635.0 | 601.7 |
| 8.8 to 9.4 | 12.6 | 111.9 | 317.8 | 576.7 | 778.0 | 808.0 |
| 9.4 to 9.9 | 12.5 | 86.5 | 222.6 | 410.5 | 611.5 | 561.5 |
| 9.9 to 10.4 | 13.1 | 92.4 | 239.1 | 434.1 | 657.5 | 575.4 |
| 10.4 to 10.9 | 12.2 | 73.5 | 191.9 | 381.4 | 592.3 | 446.3 |
| 10.9 to 11.5 | 14.9 | 101.5 | 262.2 | 496.9 | 719.9 | 546.0 |
| 11.5 to 12.0 | 12.2 | 68.2 | 167.6 | 327.8 | 492.6 | 365.2 |
| 12.0 to 12.5 | 8.3 | 54.0 | 132.8 | 240.3 | 373.0 | 285.2 |
| 12.5 to 13.0 | 8.0 | 45.0 | 116.3 | 220.1 | 342.2 | 265.4 |
| 13.0 to 13.5 | 6.9 | 39.3 | 96.6 | 178.1 | 332.2 | 223.8 |
| 13.5 to 14.1 | 7.4 | 43.7 | 101.0 | 216.9 | 312.0 | 231.8 |
| 14.1 to 14.6 | 12.2 | 52.8 | 149.7 | 267.9 | 412.9 | 295.8 |
| 14.6 to 15.1 | 9.3 | 35.4 | 98.9 | 186.1 | 309.0 | 205.7 |
| 15.1 to 15.6 | 7.6 | 36.5 | 81.4 | 141.7 | 269.2 | 169.6 |
| 15.6 to 16.1 | 2.5 | 7.1 | 21.1 | 59.9 | 80.7 | 53.6 |
| 16.1 to 16.7 | 1.5 | 7.6 | 15.8 | 27.8 | 34.5 | 27.5 |
| 16.7 to 17.2 | 3.1 | 10.4 | 24.3 | 51.4 | 79.3 | 48.5 |
| 17.2 to 17.7 | 2.5 | 12.2 | 32.8 | 50.2 | 85.7 | 53.4 |
| 17.7 to 18.2 | 1.6 | 4.7 | 14.3 | 27.1 | 51.7 | 28.4 |
| 18.2 to 18.7 | 2.3 | 7.1 | 13.5 | 41.1 | 51.9 | 33.4 |
| 18.7 to 19.3 | 2.2 | 7.7 | 17.8 | 33.0 | 56.2 | 32.8 |
| 19.3 to 19.8 | 1.8 | 5.0 | 15.5 | 23.8 | 42.5 | 24.6 |
| 19.8 to 20.3 | 1.2 | 3.3 | 7.0 | 9.8 | 20.8 | 11.4 |

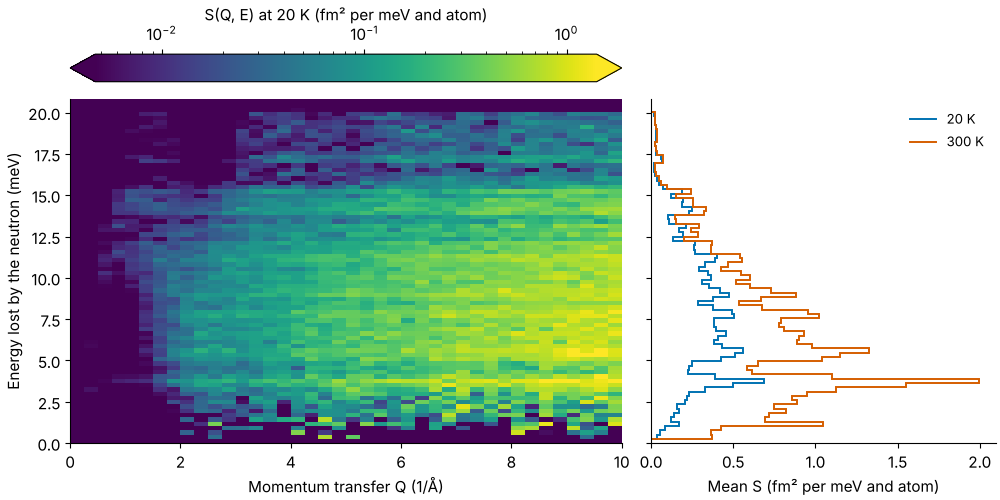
The coherent one-phonon scattering by a powder of S1 at 20 K (left, on a logarithmic scale), and its mean over Q from 2 to 10 1/Å at two temperatures (right). The speckle comes from sampling 100 vectors in each shell of Q.

These are the peaks of the mean spectrum at 20 K. A peak is a bin, 0.26 meV wide, that stands over three combined standard errors above the dip between it and any higher one. The search starts after the first bin that lies wholly above 0.1 THz, and at most the ten highest are listed.

| Energy (meV) | THz | S (fm² per meV and atom) | Standard error of S over ten batches of directions |
| --- | --- | --- | --- |
| 3.8 | 0.91 | 0.6896 | ±0.0207 |
| 5.6 | 1.35 | 0.5574 | ±0.0232 |
| 7.7 | 1.86 | 0.5054 | ±0.0182 |
| 9.0 | 2.17 | 0.4730 | ±0.0141 |
| 11.3 | 2.74 | 0.4020 | ±0.0169 |
| 13.1 | 3.18 | 0.2128 | ±0.0118 |
| 14.2 | 3.43 | 0.2509 | ±0.0110 |
| 15.2 | 3.68 | 0.1906 | ±0.0112 |
| 17.0 | 4.12 | 0.0639 | ±0.0019 |

### Limits

The bars cover the sampling alone. Incoherent scattering, absorption, scattering by several phonons and the modes' widths are left out, as is which Q and E an instrument can reach. No separate long-range electric term is added to the phonons, so the splitting of longitudinal from transverse optical modes is missing at Γ and rough near it.

## Powder patterns and thermal motion of polymorph S1

DFT here is VASP in r²SCAN+rVV10.

The phonons here are calculated in the learned interatomic potential that was used for the structure search.

A powder pattern is how a laboratory would recognise the phase. The lines' places follow from the cell by Bragg's law, λ = 2d sin θ, and their strengths from the structure factor F = Σ f·exp(−2π² g·U·g)·exp(2πi g·r), summed over the atoms. Here g is the reciprocal vector of length 1/d, r an atom's place, U its tensor of mean square displacements, and f its scattering strength. For X-rays f starts at the atomic number and falls with sin θ/λ, and for neutrons it's a fixed length, which doesn't grow with the atomic number. Both come from standard tables for neutral, natural atoms. The wavelength is set to λ = 1.5406 Å (copper Kα₁) throughout.

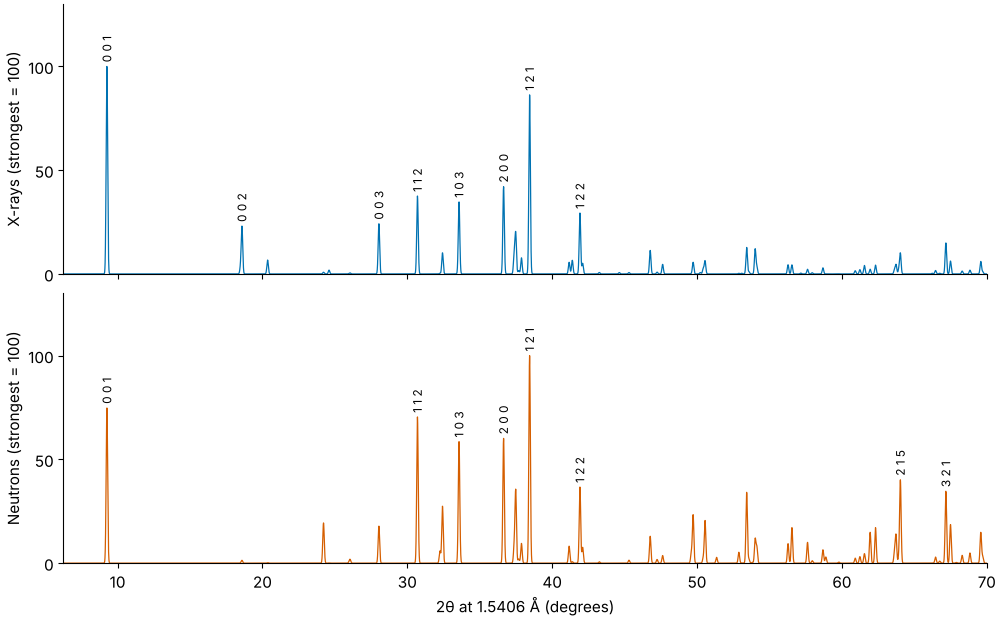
The calculated powder pattern of S1, for X-rays (top) and neutrons (bottom). Lines are given a full width of 0.12°, and some strong peaks are labelled, in the conventional cell of S1, by the reflection that adds the most at their top.

### Polymorph S1

DFT's static cell, in Pmmn, has a = 4.878, b = 5.523 and c = 9.472 Å, with α = 90.0°, β = 90.0° and γ = 90.0°. The thermal strain comes from the learned potential's phonons in twelve strained cells. To first order it is the elastic compliance times Σ E·γ/V, where E is a mode's energy with its zero-point part, γ its Grüneisen tensor and V the volume. At 300 K that gives 0.46%, 0.42% and 0.72% along a, b and c. The cell then has a = 4.901, b = 5.547 and c = 9.540 Å, with α = 90.0°, β = 90.0° and γ = 90.0°, which is 1.6% larger in volume. The fractional coordinates are left as DFT's.

#### Thermal motion

An atom of mass m has U = Σ E·e·e*/(m·ω²), averaged over the mesh's wave vectors and summed over the branches, where E is a mode's energy with its zero-point part and e the atom's part of its eigenvector. These come from the learned potential's harmonic phonons, on a mesh of 16×14×8. A finite mesh misses a little of the longest waves' motion. At 300 K the distinct sites have the following, in Å², with B = 8π²U for the mean.

| Element and Wyckoff letter | x | y | z | Least U | Middle | Greatest | Mean U | B |
| --- | --- | --- | --- | --- | --- | --- | --- | --- |
| Rb a | 0.5000 | 0.5000 | 0.4523 | 0.0166 | 0.0241 | 0.0292 | 0.0233 | 1.84 |
| Yb a | 0.5000 | 0.5000 | 0.0639 | 0.0094 | 0.0116 | 0.0120 | 0.0110 | 0.87 |
| Au e | 0.0000 | 0.7450 | 0.2094 | 0.0081 | 0.0104 | 0.0140 | 0.0109 | 0.86 |
| Au b | 0.5000 | 0.0000 | 0.1751 | 0.0086 | 0.0091 | 0.0337 | 0.0171 | 1.35 |

| T (K) | Mean U of Rb | Mean U of Yb | Mean U of Au |
| --- | --- | --- | --- |
| 0 | 0.0030 | 0.0013 | 0.0014 |
| 100 | 0.0082 | 0.0039 | 0.0045 |
| 200 | 0.0157 | 0.0074 | 0.0087 |
| 300 | 0.0233 | 0.0110 | 0.0130 |
| 400 | 0.0310 | 0.0147 | 0.0172 |
| 600 | 0.0464 | 0.0219 | 0.0258 |
| 900 | 0.0696 | 0.0329 | 0.0387 |

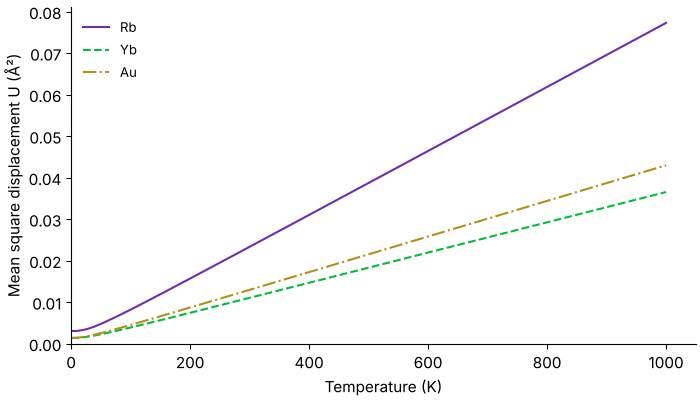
The harmonic mean square displacement along one direction in S1, averaged over directions and over each element's atoms. What remains at 0 K is zero-point motion.

#### The strongest X-ray line, worked through

For 0 0 1, d = 9.5397 Å, so 2θ = 9.26° and sin θ/λ = 0.0524 per Å. Each element's sum is over its atoms in the calculated cell of 10, and holds their phases and thermal factors.

| Element | f (electrons) | Sum, real part | Imaginary part |
| --- | --- | --- | --- |
| Rb | 35.89 | −1.904 | 0.000 |
| Yb | 68.63 | 1.837 | 0.000 |
| Au | 77.84 | 1.907 | 0.000 |

Adding f times each sum gives |F| = 206.2 electrons. The line's strength is |F|² times the number of equivalent reflections, 2, times the Lorentz and polarisation factor (1 + cos²2θ)/(sin²θ·cos θ) = 303.8. Neutrons have the same form without the factor 1 + cos²2θ.

#### Lines

From 2θ = 3.1° to 70°, 60 distinct reflections reach 1% of the strongest for X-rays or for neutrons. Reflections that overlap are listed apart.

| h k l | d (Å) | 2θ (°) | Equivalents | X-ray F (electrons) | X-ray strength (strongest = 100) | Neutron F (fm) | Neutron strength (strongest = 100) |
| --- | --- | --- | --- | --- | --- | --- | --- |
| 0 0 1 | 9.5397 | 9.26 | 2 | 206.2 | 100.0 | 23.9 | 74.8 |
| 0 1 1 | 4.7950 | 18.49 | 4 | 52.5 | 3.2 | 1.2 | 0.1 |
| 0 0 2 | 4.7699 | 18.59 | 2 | 198.6 | 22.5 | 6.4 | 1.4 |
| 1 0 1 | 4.3592 | 20.36 | 4 | 84.1 | 6.7 | 2.1 | 0.2 |
| 1 1 0 | 3.6725 | 24.21 | 4 | 35.2 | 0.8 | 22.1 | 19.4 |
| 0 1 2 | 3.6165 | 24.60 | 4 | 53.7 | 1.8 | 1.6 | 0.1 |
| 1 0 2 | 3.4181 | 26.05 | 4 | 28.4 | 0.5 | 7.1 | 1.7 |
| 0 0 3 | 3.1799 | 28.04 | 2 | 316.1 | 24.2 | 34.5 | 17.8 |
| 1 1 2 | 2.9099 | 30.70 | 8 | 216.9 | 37.5 | 37.4 | 70.4 |
| 0 2 0 | 2.7733 | 32.25 | 2 | 39.9 | 0.3 | 22.5 | 5.8 |
| 0 1 3 | 2.7587 | 32.43 | 4 | 169.5 | 10.2 | 34.7 | 27.4 |
| 1 0 3 | 2.6676 | 33.57 | 4 | 323.0 | 34.3 | 52.0 | 57.6 |
| 0 2 1 | 2.6630 | 33.63 | 4 | 47.8 | 0.7 | 9.0 | 1.7 |
| 2 0 0 | 2.4504 | 36.64 | 2 | 556.4 | 42.0 | 81.3 | 60.1 |
| 1 1 3 | 2.4040 | 37.38 | 8 | 134.3 | 9.4 | 14.9 | 7.8 |
| 0 2 2 | 2.3975 | 37.48 | 4 | 272.6 | 19.2 | 44.6 | 34.7 |
| 0 0 4 | 2.3849 | 37.69 | 2 | 112.1 | 1.6 | 15.1 | 2.0 |
| 2 0 1 | 2.3733 | 37.88 | 4 | 175.4 | 7.8 | 23.6 | 9.5 |
| 1 2 1 | 2.3399 | 38.44 | 8 | 420.2 | 86.2 | 54.8 | 100.0 |
| 0 1 4 | 2.1910 | 41.17 | 4 | 163.7 | 5.6 | 23.5 | 8.2 |
| 2 0 2 | 2.1796 | 41.39 | 4 | 170.2 | 6.0 | 6.8 | 0.7 |
| 1 2 2 | 2.1536 | 41.92 | 8 | 269.8 | 29.3 | 35.8 | 36.6 |
| 1 0 4 | 2.1445 | 42.10 | 4 | 159.9 | 5.1 | 23.2 | 7.6 |
| 1 1 4 | 2.0002 | 45.30 | 8 | 44.7 | 0.7 | 7.5 | 1.4 |
| 2 0 3 | 1.9409 | 46.77 | 4 | 268.4 | 11.3 | 33.1 | 12.9 |
| 1 2 3 | 1.9225 | 47.24 | 8 | 53.4 | 0.9 | 8.8 | 1.8 |
| 0 0 5 | 1.9079 | 47.62 | 2 | 247.4 | 4.6 | 25.3 | 3.7 |
| 2 2 0 | 1.8363 | 49.61 | 4 | 31.5 | 0.1 | 21.1 | 4.8 |
| 2 1 3 | 1.8320 | 49.73 | 8 | 143.4 | 5.6 | 33.0 | 23.1 |
| 0 2 4 | 1.8082 | 50.43 | 4 | 138.3 | 2.5 | 15.2 | 2.4 |
| 0 1 5 | 1.8042 | 50.55 | 4 | 211.0 | 5.9 | 42.8 | 19.0 |
| 2 2 1 | 1.8032 | 50.58 | 8 | 44.7 | 0.5 | 9.1 | 1.7 |
| 1 0 5 | 1.7780 | 51.35 | 4 | 1.4 | 0.0 | 16.6 | 2.8 |
| 1 3 0 | 1.7298 | 52.89 | 4 | 50.1 | 0.3 | 23.4 | 5.3 |
| 2 2 2 | 1.7137 | 53.42 | 8 | 234.2 | 12.8 | 42.5 | 34.1 |
| 2 0 4 | 1.7091 | 53.58 | 4 | 96.3 | 1.1 | 14.3 | 1.9 |
| 1 2 4 | 1.6964 | 54.01 | 8 | 229.0 | 11.9 | 24.8 | 11.5 |
| 1 1 5 | 1.6931 | 54.13 | 8 | 120.8 | 3.3 | 20.4 | 7.7 |
| 2 1 4 | 1.6333 | 56.28 | 8 | 146.4 | 4.4 | 23.2 | 9.4 |
| 1 3 2 | 1.6262 | 56.55 | 8 | 146.3 | 4.4 | 31.5 | 17.1 |
| 0 3 3 | 1.5983 | 57.62 | 4 | 151.5 | 2.2 | 34.6 | 10.0 |
| 0 2 5 | 1.5719 | 58.69 | 4 | 177.0 | 2.9 | 28.1 | 6.4 |
| 3 1 0 | 1.5670 | 58.89 | 4 | 18.3 | 0.0 | 19.1 | 3.0 |
| 1 3 3 | 1.5195 | 60.92 | 8 | 94.8 | 1.6 | 12.5 | 2.4 |
| 1 0 6 | 1.5123 | 61.24 | 4 | 155.1 | 2.1 | 20.3 | 3.1 |
| 2 0 5 | 1.5054 | 61.55 | 4 | 220.2 | 4.1 | 24.6 | 4.6 |
| 1 2 5 | 1.4968 | 61.95 | 8 | 116.8 | 2.3 | 31.5 | 14.9 |
| 3 1 2 | 1.4887 | 62.32 | 8 | 160.8 | 4.3 | 33.9 | 17.1 |
| 0 3 4 | 1.4612 | 63.63 | 4 | 162.6 | 2.1 | 26.6 | 5.1 |
| 1 1 6 | 1.4591 | 63.73 | 8 | 156.6 | 3.8 | 30.3 | 13.2 |
| 2 2 4 | 1.4550 | 63.93 | 8 | 124.0 | 2.4 | 14.9 | 3.2 |
| 3 0 3 | 1.4531 | 64.03 | 4 | 243.0 | 4.6 | 47.4 | 16.1 |
| 2 1 5 | 1.4528 | 64.04 | 8 | 184.8 | 5.3 | 40.8 | 23.8 |
| 3 1 3 | 1.4056 | 66.46 | 8 | 108.3 | 1.7 | 14.7 | 2.9 |
| 3 2 1 | 1.3925 | 67.17 | 8 | 326.9 | 14.9 | 50.9 | 34.7 |
| 0 4 0 | 1.3866 | 67.49 | 2 | 424.0 | 6.2 | 74.8 | 18.6 |
| 0 4 1 | 1.3722 | 68.30 | 4 | 143.4 | 1.4 | 24.0 | 3.8 |
| 0 0 7 | 1.3628 | 68.84 | 2 | 233.7 | 1.8 | 38.9 | 4.9 |
| 3 2 2 | 1.3500 | 69.58 | 8 | 214.8 | 6.0 | 34.0 | 14.7 |
| 3 0 4 | 1.3477 | 69.72 | 4 | 127.8 | 1.1 | 22.2 | 3.1 |

### Limits

Texture, absorption, anomalous scattering and diffuse scattering are left out. No separate long-range electric term is added to the phonons, so the splitting of longitudinal from transverse optical modes is missing at Γ and rough near it.

## Local structure and the atoms' vibrations of polymorph S1

The phonons here are calculated in the learned interatomic potential that was used for the structure search.

Total scattering and X-ray absorption fine structure see distances between atoms, blurred by vibration. Neighbours tend to move together, so the blur is less than their separate motions would give. For two atoms joined by the unit vector d, the mean square relative displacement is σ² = d·U₁·d + d·U₂·d − 2⟨(d·u₁)(d·u₂)⟩, where U is an atom's own mean square displacement and the last term is summed over all the phonons with their phases.

### Polymorph S1

The phonons are the learned potential's, from a supercell of 1630 atoms and a mesh of 16×14×8 wave vectors. Distances are those of its static structure, with no thermal expansion.

#### Near contacts

Each row is a set of contacts that symmetry makes equal, in the first shell of its two elements. Two elements are listed if their shortest distance is within 1.25 times the larger of their nearest-neighbour distances. A shell ends at the widest gap in their distances that begins within 1.35 times the shortest. σ² is in Å². The last column is the share of the two atoms' separate motion at 300 K that their moving together removes.

| Pair | Length (Å) | In the primitive cell | σ² at 20 K | σ² at 100 K | σ² at 200 K | σ² at 300 K | σ² at 450 K | σ² at 600 K | Correlation |
| --- | --- | --- | --- | --- | --- | --- | --- | --- | --- |
| Rb–Rb | 3.776 | 4 | 0.0055 | 0.0118 | 0.0222 | 0.0330 | 0.0492 | 0.0655 | 38% |
| Rb–Yb | 3.722 | 2 | 0.0032 | 0.0060 | 0.0109 | 0.0161 | 0.0240 | 0.0319 | 43% |
| Rb–Au | 3.504 | 4 | 0.0037 | 0.0078 | 0.0146 | 0.0216 | 0.0322 | 0.0428 | 33% |
| Rb–Au | 3.566 | 8 | 0.0038 | 0.0083 | 0.0156 | 0.0232 | 0.0346 | 0.0460 | 30% |
| Rb–Au | 3.756 | 4 | 0.0047 | 0.0117 | 0.0224 | 0.0333 | 0.0498 | 0.0663 | 24% |
| Rb–Au | 4.210 | 4 | 0.0053 | 0.0147 | 0.0285 | 0.0425 | 0.0635 | 0.0846 | 5% |
| Yb–Au | 2.968 | 4 | 0.0019 | 0.0033 | 0.0060 | 0.0089 | 0.0132 | 0.0175 | 62% |
| Yb–Au | 3.015 | 4 | 0.0020 | 0.0038 | 0.0070 | 0.0103 | 0.0153 | 0.0204 | 55% |
| Yb–Au | 3.105 | 8 | 0.0022 | 0.0044 | 0.0081 | 0.0120 | 0.0178 | 0.0237 | 47% |
| Yb–Au | 3.349 | 4 | 0.0033 | 0.0093 | 0.0180 | 0.0268 | 0.0400 | 0.0533 | 18% |
| Au–Au | 2.705 | 2 | 0.0013 | 0.0019 | 0.0033 | 0.0048 | 0.0071 | 0.0094 | 71% |
| Au–Au | 2.792 | 8 | 0.0016 | 0.0027 | 0.0048 | 0.0070 | 0.0103 | 0.0137 | 63% |
| Au–Au | 2.838 | 2 | 0.0017 | 0.0032 | 0.0059 | 0.0087 | 0.0129 | 0.0172 | 47% |

Where a shell is narrow, a measurement sees its thermal σ² and the static variance of its lengths added together. By kind, and split at any gap of over 0.2 Å, these are:

| Pair | Contacts in the primitive cell | Mean length (Å) | Static variance (Å²) | Thermal σ² at 20 K (Å²) | At 300 K | Range of lengths (Å) | Range of σ² at 300 K |
| --- | --- | --- | --- | --- | --- | --- | --- |
| Rb–Rb | 4 | 3.776 | 0.0000 | 0.0055 | 0.0330 | 3.776 to 3.776 | 0.0330 to 0.0330 |
| Rb–Yb | 2 | 3.722 | 0.0000 | 0.0032 | 0.0161 | 3.722 to 3.722 | 0.0161 to 0.0161 |
| Rb–Au from 3.50 Å | 16 | 3.598 | 0.0090 | 0.0040 | 0.0253 | 3.504 to 3.756 | 0.0216 to 0.0333 |
| Rb–Au from 4.21 Å | 4 | 4.210 | 0.0000 | 0.0053 | 0.0425 | 4.210 to 4.210 | 0.0425 to 0.0425 |
| Yb–Au from 2.97 Å | 16 | 3.048 | 0.0035 | 0.0021 | 0.0108 | 2.968 to 3.105 | 0.0089 to 0.0120 |
| Yb–Au from 3.35 Å | 4 | 3.349 | 0.0000 | 0.0033 | 0.0268 | 3.349 to 3.349 | 0.0268 to 0.0268 |
| Au–Au | 12 | 2.785 | 0.0016 | 0.0016 | 0.0069 | 2.705 to 2.838 | 0.0048 to 0.0087 |

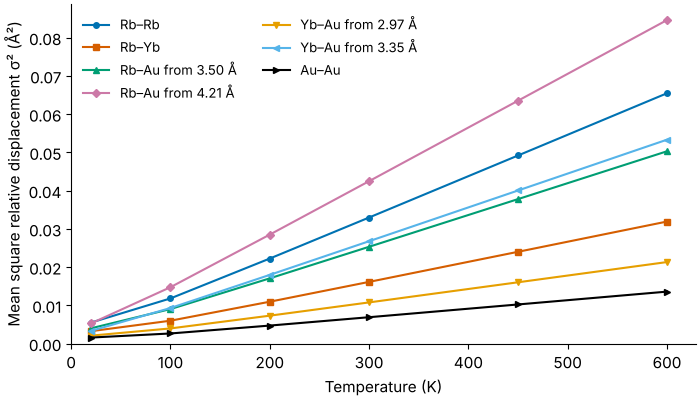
The mean σ² of each kind of near contact in S1. A stiff bond has a small value that rises slowly.

#### Pair distribution

Every pair within 13.5 Å adds a Gaussian of variance σ² at its distance. With ρᵢⱼ(r) the pairs of two elements per Å and per atom, each counted from both of its atoms, ρ the atoms per Å³ and w an element's weight, G(r) = Σ wᵢ·wⱼ·ρᵢⱼ(r)/(⟨w⟩²·r) − 4πr·ρ. Here ρ = 1/25.259. For X-rays w is taken as the atomic number, and for neutrons it is the natural element's scattering length in pymatgen's table. At 300 K, in 1/Å²:

| r (Å) | X-rays | neutrons |
| --- | --- | --- |
| 1.20 | −0.60 | −0.60 |
| 1.30 | −0.65 | −0.65 |
| 1.40 | −0.70 | −0.70 |
| 1.50 | −0.75 | −0.75 |
| 1.60 | −0.80 | −0.80 |
| 1.70 | −0.85 | −0.85 |
| 1.80 | −0.90 | −0.90 |
| 1.90 | −0.95 | −0.95 |
| 2.00 | −0.99 | −0.99 |
| 2.10 | −1.04 | −1.04 |
| 2.20 | −1.09 | −1.09 |
| 2.30 | −1.14 | −1.14 |
| 2.40 | −1.19 | −1.19 |
| 2.50 | −1.22 | −1.23 |
| 2.60 | −0.61 | −0.87 |
| 2.70 | 2.13 | 0.81 |
| 2.80 | 3.84 | 2.06 |
| 2.90 | 2.85 | 2.30 |
| 3.00 | 2.80 | 3.18 |
| 3.10 | 2.23 | 2.71 |
| 3.20 | 0.71 | 1.02 |
| 3.30 | −0.19 | 0.03 |
| 3.40 | −0.19 | 0.10 |
| 3.50 | −0.02 | 0.42 |
| 3.60 | −0.02 | 0.65 |
| 3.70 | −0.05 | 0.93 |
| 3.80 | −0.07 | 1.04 |
| 3.90 | −0.35 | 0.44 |
| 4.00 | −0.80 | −0.56 |
| 4.10 | −1.18 | −1.22 |
| 4.20 | −1.48 | −1.54 |
| 4.30 | −1.74 | −1.76 |
| 4.40 | −1.90 | −1.90 |
| 4.50 | −1.74 | −1.80 |
| 4.60 | −0.76 | −1.09 |
| 4.70 | 1.12 | 0.31 |
| 4.80 | 2.00 | 1.11 |
| 4.90 | 1.07 | 0.73 |
| 5.00 | 0.22 | 0.27 |
| 5.10 | −0.41 | −0.33 |
| 5.20 | −0.97 | −0.99 |
| 5.30 | −0.68 | −0.90 |
| 5.40 | 0.86 | 0.25 |
| 5.50 | 2.80 | 1.91 |
| 5.60 | 3.02 | 2.46 |
| 5.70 | 1.44 | 1.52 |
| 5.80 | 0.06 | 0.54 |
| 5.90 | −0.35 | 0.34 |
| 6.00 | −0.37 | 0.40 |
| 6.10 | −0.56 | 0.07 |
| 6.20 | −0.92 | −0.61 |
| 6.30 | −1.11 | −1.06 |
| 6.40 | −0.97 | −1.00 |
| 6.50 | −0.83 | −0.88 |
| 6.60 | −1.05 | −1.09 |
| 6.70 | −1.35 | −1.30 |
| 6.80 | −1.42 | −1.28 |
| 6.90 | −1.42 | −1.30 |
| 7.00 | −1.36 | −1.36 |
| 7.10 | −0.70 | −0.97 |
| 7.20 | 1.30 | 0.51 |
| 7.30 | 3.90 | 2.69 |
| 7.40 | 4.40 | 3.57 |
| 7.50 | 2.53 | 2.46 |
| 7.60 | 0.49 | 0.88 |
| 7.70 | −0.70 | −0.16 |
| 7.80 | −1.35 | −0.83 |
| 7.90 | −1.74 | −1.32 |
| 8.00 | −1.76 | −1.49 |

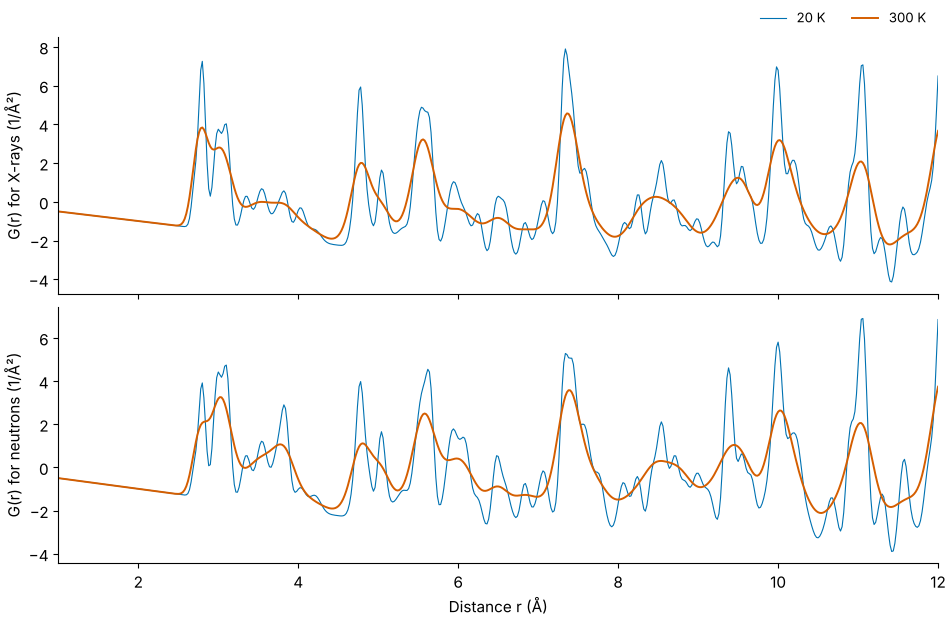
The reduced pair distribution function of S1 at 20 and 300 K, weighted for X-rays and for neutrons. The peaks' widths come from harmonic vibration alone, with no instrument's blur.

#### Kinetic energies and isotopes

An atom's kinetic energy K is half of its share of every mode's energy, and its mean force constant is its mass times its mean square angular frequency. K exceeds the classical 3kT/2 by an amount that, when hot, goes as the force constant over the mass, so among one element's sites the stiffest draws the heavy isotopes most. Modes too soft to count elsewhere are given their classical energy here. For a nominal isotope one unit heavier than the element's mean mass m, whether or not it has one, ln β = (K/kT − 3/2)/(m + 1), to first order in the mass. For the first site below at 300 K that is (39.204/25.852 − 1.5)/(85.47 + 1) = 0.19×10⁻³. Between two phases at equilibrium the difference of their 1000 ln β is the vibrational part of the fractionation, per thousand. In the heaviest elements the nucleus's size matters more.

| Element | Atoms | Nearest neighbour (Å) | K at 20 K (meV) | K at 300 K | K at 600 K | Force constant (N/m) | 1000 ln β at 300 K | At 600 K |
| --- | --- | --- | --- | --- | --- | --- | --- | --- |
| Rb | 2 | 3.504 | 6.917 | 39.204 | 77.770 | 29 | 0.19 | 0.05 |
| Yb | 2 | 2.968 | 8.097 | 39.379 | 77.857 | 83 | 0.13 | 0.03 |
| Au | 4 | 2.705 | 8.048 | 39.405 | 77.871 | 98 | 0.12 | 0.03 |
| Au | 2 | 2.792 | 7.416 | 39.340 | 77.838 | 88 | 0.11 | 0.03 |

### Limits

The motion is harmonic, so the peaks are symmetric. These values have no error bar of their own. No separate long-range electric term is added to the phonons, so the splitting of longitudinal from transverse optical modes is missing at Γ and rough near it.

## Fermi surface and conduction of RbYbAu3 (S1)

The bands are VASP's, in r²SCAN, with a Hubbard U where the polymorph has one.

The values are those of state S1, which stands for the polymorph.

The cell, in Å, is the one relaxed in r²SCAN+rVV10, with 10 atoms. Tensors are in its Cartesian frame.

```
    4.8784     0.0000     0.0000
    0.0000     5.5235     0.0000
    0.0000     0.0000     9.4720
```

The density was found in r²SCAN without spin polarisation or U, in VASP, with plane waves to 500 eV on a 7×6×4 mesh. The density didn't settle in a first try, of 100 steps, which the time below includes. The last run stopped on the change in energy, with the density's residual still at 0.028. The levels were then calculated on a 14×12×8 mesh, at 280 distinct points, and BoltzTraP2's Fourier series carried them to a 99×99×55 one. All that took 4847 s on 16 CPUs (AMD EPYC). These are the levels of the 8 bands that come nearest to the Fermi level, in eV from VASP's value of it, at the 120 points where one is nearest.

| k | Band 85 | Band 86 | Band 87 | Band 88 | Band 89 | Band 90 | Band 91 | Band 92 |
| --- | --- | --- | --- | --- | --- | --- | --- | --- |
| (0.214, 0.417, 0) | −0.264 | −0.258 | −0.249 | −0.246 | −0.214 | −0.188 | 0.001 | 0.618 |
| (0.429, 0.417, 0.125) | −0.271 | −0.271 | −0.260 | −0.256 | −0.233 | −0.231 | −0.119 | −0.001 |
| (0.143, 0.5, 0.125) | −0.257 | −0.257 | −0.251 | −0.251 | 0.001 | 0.001 | 0.310 | 0.310 |
| (0.429, 0.083, 0) | −0.254 | −0.253 | −0.243 | −0.235 | −0.137 | −0.002 | 0.128 | 0.699 |
| (0.5, 0.333, 0) | −0.271 | −0.271 | −0.260 | −0.260 | −0.231 | −0.231 | 0.002 | 0.002 |
| (0.357, 0.333, 0.125) | −0.271 | −0.264 | −0.249 | −0.243 | −0.236 | −0.230 | 0.003 | 0.575 |
| (0.143, 0.25, 0.25) | −0.261 | −0.254 | −0.248 | −0.248 | −0.236 | −0.111 | 0.004 | 0.984 |
| (0.286, 0.25, 0.375) | −0.262 | −0.256 | −0.249 | −0.245 | −0.236 | −0.230 | 0.006 | 0.948 |
| (0, 0.083, 0.5) | −0.256 | −0.252 | −0.245 | −0.242 | −0.184 | −0.006 | 0.350 | 0.640 |
| (0.5, 0.083, 0) | −0.253 | −0.253 | −0.239 | −0.239 | 0.008 | 0.008 | 0.366 | 0.366 |
| (0, 0.5, 0.125) | −0.261 | −0.261 | −0.248 | −0.248 | 0.008 | 0.008 | 1.091 | 1.091 |
| (0.357, 0.083, 0.375) | −0.253 | −0.251 | −0.247 | −0.235 | −0.190 | 0.008 | 0.175 | 1.006 |
| (0.357, 0, 0.25) | −0.252 | −0.251 | −0.245 | −0.231 | −0.156 | 0.009 | 0.731 | 0.767 |
| (0.429, 0, 0.125) | −0.252 | −0.252 | −0.239 | −0.231 | 0.010 | 0.128 | 0.657 | 0.730 |
| (0.5, 0.083, 0.125) | −0.253 | −0.253 | −0.239 | −0.239 | 0.011 | 0.011 | 0.405 | 0.405 |
| (0.143, 0.417, 0.5) | −0.262 | −0.256 | −0.252 | −0.243 | −0.011 | 0.077 | 0.328 | 0.706 |
| (0.357, 0.25, 0.25) | −0.268 | −0.260 | −0.248 | −0.243 | −0.233 | −0.230 | −0.012 | 0.707 |
| (0.5, 0.083, 0.25) | −0.253 | −0.253 | −0.239 | −0.239 | 0.014 | 0.014 | 0.510 | 0.510 |
| (0.429, 0.25, 0.25) | −0.268 | −0.264 | −0.251 | −0.250 | −0.229 | −0.227 | 0.014 | 0.381 |
| (0.071, 0.5, 0) | −0.258 | −0.258 | −0.249 | −0.249 | −0.016 | −0.016 | 0.768 | 0.768 |
| (0.5, 0.083, 0.375) | −0.253 | −0.253 | −0.238 | −0.238 | 0.017 | 0.017 | 0.625 | 0.625 |
| (0.143, 0.167, 0.375) | −0.257 | −0.250 | −0.248 | −0.242 | −0.239 | −0.161 | 0.017 | 0.574 |
| (0.357, 0.083, 0.5) | −0.253 | −0.250 | −0.247 | −0.235 | −0.188 | 0.017 | 0.291 | 0.943 |
| (0.5, 0.083, 0.5) | −0.253 | −0.253 | −0.238 | −0.238 | 0.017 | 0.017 | 0.671 | 0.671 |
| (0.214, 0.417, 0.125) | −0.264 | −0.258 | −0.249 | −0.246 | −0.208 | −0.187 | 0.018 | 0.632 |
| (0.214, 0.083, 0.25) | −0.252 | −0.251 | −0.247 | −0.242 | −0.239 | −0.178 | 0.018 | 0.928 |
| (0.357, 0.333, 0) | −0.272 | −0.264 | −0.249 | −0.243 | −0.236 | −0.230 | 0.020 | 0.644 |
| (0.214, 0.083, 0.125) | −0.252 | −0.251 | −0.249 | −0.242 | −0.239 | −0.182 | 0.020 | 1.051 |
| (0.286, 0.167, 0.375) | −0.255 | −0.253 | −0.248 | −0.245 | −0.233 | −0.223 | −0.022 | 0.942 |
| (0.071, 0.5, 0.125) | −0.258 | −0.258 | −0.249 | −0.249 | 0.023 | 0.023 | 0.770 | 0.770 |
| (0.214, 0.083, 0) | −0.253 | −0.251 | −0.249 | −0.243 | −0.239 | −0.185 | 0.025 | 1.079 |
| (0.143, 0.5, 0) | −0.257 | −0.257 | −0.250 | −0.250 | −0.026 | −0.026 | 0.301 | 0.301 |
| (0.429, 0.25, 0.375) | −0.268 | −0.264 | −0.251 | −0.250 | −0.230 | −0.227 | −0.027 | 0.358 |
| (0.429, 0.333, 0) | −0.270 | −0.268 | −0.256 | −0.253 | −0.233 | −0.230 | −0.028 | 0.277 |
| (0.5, 0.25, 0.5) | −0.267 | −0.267 | −0.258 | −0.258 | −0.228 | −0.228 | 0.029 | 0.029 |
| (0.429, 0, 0) | −0.253 | −0.252 | −0.239 | −0.231 | −0.030 | 0.102 | 0.665 | 0.682 |
| (0.143, 0.333, 0) | −0.263 | −0.259 | −0.253 | −0.250 | −0.238 | −0.030 | 0.088 | 0.848 |
| (0.143, 0.333, 0.125) | −0.262 | −0.259 | −0.251 | −0.250 | −0.238 | −0.030 | 0.099 | 0.859 |
| (0, 0, 0.25) | −0.257 | −0.255 | −0.243 | −0.240 | −0.030 | 0.181 | 0.546 | 0.641 |
| (0, 0.5, 0) | −0.261 | −0.261 | −0.248 | −0.248 | −0.031 | −0.031 | 1.090 | 1.090 |
| (0.286, 0.333, 0.25) | −0.265 | −0.261 | −0.249 | −0.242 | −0.237 | −0.226 | −0.031 | 0.917 |
| (0.357, 0.417, 0.125) | −0.270 | −0.269 | −0.250 | −0.247 | −0.234 | −0.230 | 0.032 | 0.351 |
| (0.357, 0.333, 0.25) | −0.270 | −0.265 | −0.249 | −0.243 | −0.236 | −0.230 | −0.032 | 0.500 |
| (0.429, 0.333, 0.5) | −0.269 | −0.268 | −0.257 | −0.254 | −0.233 | −0.231 | −0.179 | 0.032 |
| (0.143, 0.333, 0.25) | −0.259 | −0.258 | −0.250 | −0.239 | −0.238 | −0.033 | 0.137 | 0.880 |
| (0.071, 0.083, 0.375) | −0.255 | −0.251 | −0.244 | −0.243 | −0.194 | 0.033 | 0.312 | 0.462 |
| (0.143, 0.083, 0) | −0.257 | −0.250 | −0.246 | −0.243 | −0.223 | −0.037 | 0.034 | 1.033 |
| (0.357, 0.25, 0.375) | −0.266 | −0.260 | −0.248 | −0.243 | −0.233 | −0.231 | 0.034 | 0.737 |
| (0.286, 0.333, 0.375) | −0.263 | −0.262 | −0.249 | −0.242 | −0.237 | −0.226 | 0.034 | 0.874 |
| (0.357, 0.5, 0.375) | −0.271 | −0.271 | −0.251 | −0.251 | −0.232 | −0.232 | −0.035 | −0.035 |
| (0.357, 0.5, 0.25) | −0.271 | −0.271 | −0.250 | −0.250 | −0.232 | −0.232 | 0.036 | 0.036 |
| (0.214, 0.25, 0.375) | −0.259 | −0.254 | −0.249 | −0.245 | −0.235 | −0.215 | −0.036 | 0.874 |
| (0.071, 0.417, 0.375) | −0.259 | −0.258 | −0.254 | −0.241 | −0.036 | 0.503 | 0.726 | 0.784 |
| (0.143, 0.333, 0.375) | −0.260 | −0.257 | −0.250 | −0.238 | −0.203 | −0.037 | 0.206 | 0.849 |
| (0.286, 0, 0.5) | −0.254 | −0.250 | −0.249 | −0.234 | −0.169 | −0.037 | 0.693 | 0.745 |
| (0.5, 0.333, 0.125) | −0.271 | −0.271 | −0.261 | −0.261 | −0.231 | −0.231 | −0.038 | −0.038 |
| (0.286, 0.083, 0.25) | −0.252 | −0.251 | −0.250 | −0.239 | −0.228 | −0.182 | 0.038 | 1.025 |
| (0.143, 0.083, 0.125) | −0.256 | −0.250 | −0.246 | −0.243 | −0.223 | −0.044 | 0.039 | 0.987 |
| (0.214, 0.167, 0.5) | −0.256 | −0.251 | −0.250 | −0.246 | −0.229 | −0.225 | 0.039 | 0.536 |
| (0.143, 0.25, 0.125) | −0.262 | −0.254 | −0.249 | −0.248 | −0.236 | −0.101 | −0.040 | 1.032 |
| (0.357, 0.167, 0.25) | −0.257 | −0.256 | −0.247 | −0.241 | −0.227 | −0.211 | −0.040 | 0.895 |
| (0.143, 0.333, 0.5) | −0.260 | −0.257 | −0.250 | −0.238 | −0.176 | −0.040 | 0.266 | 0.758 |
| (0.286, 0.083, 0.125) | −0.252 | −0.251 | −0.250 | −0.243 | −0.233 | −0.199 | 0.041 | 1.057 |
| (0.429, 0.25, 0.5) | −0.268 | −0.264 | −0.251 | −0.250 | −0.230 | −0.227 | −0.041 | 0.356 |
| (0, 0, 0.125) | −0.255 | −0.255 | −0.243 | −0.240 | 0.042 | 0.127 | 0.616 | 0.817 |
| (0, 0.417, 0.5) | −0.260 | −0.257 | −0.257 | −0.241 | 0.042 | 0.562 | 1.003 | 1.113 |
| (0, 0.417, 0.375) | −0.260 | −0.257 | −0.257 | −0.241 | −0.044 | 0.538 | 0.984 | 1.132 |
| (0, 0, 0.5) | −0.261 | −0.255 | −0.243 | −0.240 | −0.094 | −0.044 | 0.298 | 0.593 |
| (0.071, 0.417, 0.5) | −0.259 | −0.258 | −0.254 | −0.241 | 0.044 | 0.522 | 0.748 | 0.783 |
| (0.5, 0.25, 0.375) | −0.267 | −0.267 | −0.258 | −0.258 | −0.228 | −0.228 | 0.045 | 0.045 |
| (0.214, 0.333, 0.375) | −0.260 | −0.258 | −0.249 | −0.240 | −0.227 | −0.201 | 0.045 | 0.955 |
| (0.286, 0.083, 0) | −0.252 | −0.251 | −0.250 | −0.244 | −0.234 | −0.203 | 0.046 | 1.058 |
| (0.357, 0.417, 0.25) | −0.269 | −0.269 | −0.250 | −0.248 | −0.235 | −0.230 | −0.046 | 0.240 |
| (0.429, 0.417, 0) | −0.271 | −0.271 | −0.259 | −0.256 | −0.233 | −0.231 | −0.090 | 0.047 |
| (0.143, 0, 0.25) | −0.255 | −0.252 | −0.246 | −0.240 | −0.217 | 0.048 | 0.488 | 0.644 |
| (0.143, 0.417, 0) | −0.261 | −0.257 | −0.252 | −0.244 | −0.220 | 0.049 | 0.215 | 0.542 |
| (0.429, 0.083, 0.125) | −0.253 | −0.253 | −0.243 | −0.235 | −0.136 | 0.049 | 0.126 | 0.717 |
| (0.286, 0, 0.375) | −0.254 | −0.250 | −0.249 | −0.234 | −0.200 | −0.049 | 0.661 | 0.716 |
| (0.071, 0, 0.375) | −0.257 | −0.255 | −0.242 | −0.242 | −0.151 | 0.050 | 0.389 | 0.600 |
| (0.429, 0.333, 0.375) | −0.270 | −0.268 | −0.257 | −0.254 | −0.233 | −0.231 | −0.168 | 0.050 |
| (0.357, 0.25, 0.5) | −0.265 | −0.260 | −0.248 | −0.243 | −0.232 | −0.231 | 0.052 | 0.773 |
| (0.143, 0.417, 0.125) | −0.261 | −0.257 | −0.252 | −0.244 | −0.203 | 0.055 | 0.221 | 0.562 |
| (0.143, 0.417, 0.375) | −0.262 | −0.256 | −0.252 | −0.243 | −0.055 | 0.074 | 0.291 | 0.678 |
| (0.143, 0.25, 0) | −0.262 | −0.254 | −0.249 | −0.248 | −0.236 | −0.096 | −0.056 | 1.035 |
| (0.143, 0.167, 0.25) | −0.259 | −0.250 | −0.248 | −0.243 | −0.242 | −0.148 | −0.057 | 0.910 |
| (0.357, 0, 0.5) | −0.252 | −0.250 | −0.245 | −0.231 | −0.057 | 0.248 | 0.692 | 0.792 |
| (0.357, 0.5, 0.5) | −0.271 | −0.271 | −0.251 | −0.251 | −0.232 | −0.232 | −0.058 | −0.058 |
| (0.357, 0.25, 0.125) | −0.269 | −0.260 | −0.248 | −0.242 | −0.233 | −0.230 | −0.059 | 0.726 |
| (0.071, 0.083, 0.5) | −0.253 | −0.252 | −0.244 | −0.243 | −0.196 | −0.060 | 0.278 | 0.419 |
| (0.214, 0.333, 0.25) | −0.261 | −0.259 | −0.249 | −0.240 | −0.235 | −0.201 | −0.063 | 0.957 |
| (0.143, 0.5, 0.25) | −0.256 | −0.256 | −0.251 | −0.251 | 0.063 | 0.063 | 0.342 | 0.342 |
| (0.357, 0.333, 0.375) | −0.268 | −0.265 | −0.250 | −0.243 | −0.236 | −0.230 | −0.063 | 0.466 |
| (0.071, 0.167, 0.5) | −0.256 | −0.248 | −0.247 | −0.242 | −0.238 | 0.063 | 0.335 | 0.357 |
| (0.357, 0, 0.125) | −0.252 | −0.251 | −0.245 | −0.231 | −0.203 | −0.064 | 0.707 | 0.830 |
| (0.429, 0.333, 0.125) | −0.270 | −0.268 | −0.256 | −0.253 | −0.233 | −0.230 | −0.064 | 0.209 |
| (0.286, 0.333, 0.5) | −0.262 | −0.262 | −0.249 | −0.242 | −0.237 | −0.226 | 0.064 | 0.868 |
| (0.429, 0.5, 0) | −0.272 | −0.272 | −0.259 | −0.259 | −0.232 | −0.232 | −0.066 | −0.066 |
| (0.429, 0.25, 0.125) | −0.267 | −0.264 | −0.251 | −0.250 | −0.229 | −0.227 | 0.066 | 0.448 |
| (0.143, 0.083, 0.25) | −0.254 | −0.250 | −0.247 | −0.242 | −0.223 | −0.077 | 0.066 | 0.803 |
| (0.143, 0.417, 0.25) | −0.261 | −0.256 | −0.252 | −0.244 | −0.143 | 0.066 | 0.245 | 0.615 |
| (0.214, 0.25, 0.5) | −0.258 | −0.254 | −0.249 | −0.245 | −0.235 | −0.216 | 0.068 | 0.712 |
| (0.214, 0.083, 0.375) | −0.252 | −0.251 | −0.245 | −0.240 | −0.231 | −0.184 | 0.072 | 0.677 |
| (0.357, 0.417, 0) | −0.270 | −0.269 | −0.250 | −0.247 | −0.234 | −0.230 | 0.074 | 0.423 |
| (0.429, 0.167, 0) | −0.259 | −0.258 | −0.248 | −0.244 | −0.218 | −0.193 | 0.075 | 0.665 |
| (0.214, 0.417, 0.25) | −0.265 | −0.257 | −0.249 | −0.245 | −0.196 | −0.184 | 0.075 | 0.669 |
| (0.357, 0.333, 0.5) | −0.268 | −0.265 | −0.250 | −0.243 | −0.236 | −0.230 | −0.075 | 0.459 |
| (0.143, 0, 0) | −0.255 | −0.254 | −0.246 | −0.240 | −0.217 | 0.077 | 0.608 | 0.694 |
| (0.357, 0.25, 0) | −0.269 | −0.259 | −0.248 | −0.242 | −0.232 | −0.230 | −0.077 | 0.747 |
| (0.143, 0, 0.125) | −0.255 | −0.253 | −0.246 | −0.240 | −0.217 | 0.077 | 0.616 | 0.618 |
| (0, 0, 0.375) | −0.261 | −0.255 | −0.243 | −0.240 | −0.078 | 0.145 | 0.255 | 0.645 |
| (0.143, 0, 0.375) | −0.255 | −0.250 | −0.246 | −0.240 | −0.214 | −0.078 | 0.454 | 0.683 |
| (0.214, 0.167, 0.375) | −0.257 | −0.251 | −0.250 | −0.246 | −0.233 | −0.221 | −0.078 | 0.744 |
| (0.429, 0.417, 0.25) | −0.271 | −0.271 | −0.261 | −0.257 | −0.233 | −0.231 | −0.167 | −0.080 |
| (0.357, 0, 0) | −0.252 | −0.251 | −0.245 | −0.231 | −0.214 | −0.083 | 0.698 | 0.861 |
| (0.286, 0.417, 0.125) | −0.266 | −0.264 | −0.248 | −0.245 | −0.229 | −0.224 | 0.083 | 0.660 |
| (0.286, 0.25, 0.5) | −0.261 | −0.256 | −0.249 | −0.245 | −0.235 | −0.230 | 0.083 | 0.895 |
| (0, 0, 0) | −0.255 | −0.254 | −0.243 | −0.239 | 0.084 | 0.108 | 0.607 | 0.834 |
| (0.286, 0.417, 0) | −0.266 | −0.265 | −0.248 | −0.245 | −0.230 | −0.224 | 0.084 | 0.685 |
| (0.286, 0.333, 0.125) | −0.267 | −0.261 | −0.248 | −0.242 | −0.237 | −0.226 | −0.084 | 0.990 |
| (0.286, 0.417, 0.25) | −0.267 | −0.263 | −0.248 | −0.245 | −0.229 | −0.224 | 0.085 | 0.607 |

For the density VASP printed:

```
       N       E                     dE             d eps       ncg     rms          rms(c)
DAV:   1     0.399712298804E+04    0.39971E+04   -0.78820E+04 18764   0.659E+03
DAV:   2     0.995141748002E+03   -0.30020E+04   -0.28060E+04 14481   0.219E+03
DAV:   3    -0.157628370107E+03   -0.11528E+04   -0.11025E+04 16144   0.788E+02
DAV:   4    -0.440112553430E+03   -0.28248E+03   -0.26310E+03 19088   0.368E+02
DAV:   5    -0.486090461745E+03   -0.45978E+02   -0.43837E+02 20360   0.147E+02
DAV:   6    -0.494493379496E+03   -0.84029E+01   -0.82770E+01 20272   0.724E+01    0.299E+02
DAV:   7    -0.413419591482E+03    0.81074E+02   -0.45149E+01 18624   0.668E+01    0.118E+02
DAV:   8    -0.411053860353E+03    0.23657E+01   -0.88012E+00 19904   0.402E+01    0.506E+01
DAV:   9    -0.409722475321E+03    0.13314E+01   -0.52632E+00 19376   0.193E+01    0.361E+01
DAV:  10    -0.408775188508E+03    0.94729E+00   -0.34069E+00 19856   0.187E+01    0.302E+01
DAV:  11    -0.409086279938E+03   -0.31109E+00   -0.41267E+00 18760   0.174E+01    0.301E+01
DAV:  12    -0.408999642954E+03    0.86637E-01   -0.56993E-01 20896   0.808E+00    0.316E+01
DAV:  13    -0.409163108364E+03   -0.16347E+00   -0.96354E-02 19264   0.392E+00    0.341E+01
DAV:  14    -0.409610251063E+03   -0.44714E+00   -0.48995E+00 18541   0.278E+01    0.237E+01
DAV:  15    -0.409499805942E+03    0.11045E+00   -0.57643E-01 19536   0.416E+00    0.227E+01
DAV:  16    -0.409266518011E+03    0.23329E+00   -0.40735E-02 19800   0.228E+00    0.214E+01
DAV:  17    -0.409192421902E+03    0.74096E-01   -0.25243E-02 20064   0.153E+00    0.196E+01
DAV:  18    -0.408797153789E+03    0.39527E+00   -0.13168E-01 17360   0.615E+00    0.142E+01
DAV:  19    -0.408867956561E+03   -0.70803E-01   -0.71421E-02 18760   0.279E+00    0.113E+01
DAV:  20    -0.408745825969E+03    0.12213E+00   -0.10161E-01 19640   0.507E+00    0.619E+00
DAV:  21    -0.408755137158E+03   -0.93112E-02   -0.46202E-02 20160   0.226E+00    0.280E+00
DAV:  22    -0.408750769261E+03    0.43679E-02   -0.14703E-02 20528   0.113E+00    0.271E+00
DAV:  23    -0.408746187845E+03    0.45814E-02   -0.38553E-03 18120   0.818E-01    0.241E+00
DAV:  24    -0.408745392052E+03    0.79579E-03   -0.67026E-03 19424   0.148E+00    0.280E+00
DAV:  25    -0.408745756958E+03   -0.36491E-03   -0.86305E-03 19016   0.955E-01    0.255E+00
DAV:  26    -0.408745587426E+03    0.16953E-03   -0.28557E-03 16776   0.471E-01    0.235E+00
DAV:  27    -0.408745074227E+03    0.51320E-03   -0.17990E-04  9896   0.188E-01    0.217E+00
DAV:  28    -0.408745115867E+03   -0.41639E-04   -0.22716E-04 10992   0.123E-01    0.214E+00
DAV:  29    -0.408744856349E+03    0.25952E-03   -0.42378E-05  6920   0.128E-01    0.209E+00
DAV:  30    -0.408744590114E+03    0.26623E-03   -0.17543E-04  8616   0.160E-01    0.171E+00
DAV:  31    -0.408744484603E+03    0.10551E-03   -0.52894E-05  8280   0.148E-01    0.138E+00
DAV:  32    -0.408744338886E+03    0.14572E-03   -0.11212E-03 16384   0.365E-01    0.140E+00
DAV:  33    -0.408744370705E+03   -0.31818E-04   -0.22084E-04 11048   0.168E-01    0.142E+00
DAV:  34    -0.408744356402E+03    0.14303E-04   -0.49434E-05  7096   0.918E-02    0.150E+00
DAV:  35    -0.408744352760E+03    0.36414E-05   -0.39659E-05  5952   0.981E-02    0.137E+00
DAV:  36    -0.408744354940E+03   -0.21800E-05   -0.76845E-05  6472   0.174E-01    0.115E+00
DAV:  37    -0.408744445763E+03   -0.90823E-04   -0.33391E-04 12792   0.153E-01    0.760E-01
DAV:  38    -0.408744448321E+03   -0.25580E-05   -0.55151E-05  7024   0.951E-02    0.696E-01
DAV:  39    -0.408744455209E+03   -0.68882E-05   -0.17114E-05  6112   0.584E-02    0.561E-01
DAV:  40    -0.408744464224E+03   -0.90144E-05   -0.83945E-05  7440   0.743E-02    0.316E-01
DAV:  41    -0.408744456700E+03    0.75238E-05   -0.25299E-05  6296   0.710E-02    0.351E-01
DAV:  42    -0.408744484507E+03   -0.27807E-04   -0.32237E-05  6768   0.865E-02    0.538E-01
DAV:  43    -0.408744428820E+03    0.55687E-04   -0.43949E-05  6417   0.114E-01    0.648E-01
DAV:  44    -0.408744393641E+03    0.35180E-04   -0.34659E-05  6465   0.901E-02    0.642E-01
DAV:  45    -0.408744321440E+03    0.72200E-04   -0.18350E-05  5937   0.109E-01    0.463E-01
DAV:  46    -0.408744293753E+03    0.27687E-04   -0.31808E-05  6009   0.770E-02    0.352E-01
DAV:  47    -0.408744281298E+03    0.12455E-04   -0.23192E-05  6033   0.583E-02    0.283E-01
DAV:  48    -0.408744278986E+03    0.23123E-05   -0.14982E-05  5937   0.475E-02
   1 F= -.40874428E+03 E0= -.40872879E+03  d E =-.309690E-01
```

### The Fermi surface

Counting the electrons on the fine mesh at 300 K puts the Fermi level −12 meV from VASP's. The sheets are:

| Band | Share of the zone filled | States per eV and cell | Speed (10⁶ m/s) | Width (eV) |
| --- | --- | --- | --- | --- |
| 89 | 0.940 | 0.774 | 0.50 | 0.65 |
| 90 | 0.688 | 1.67 | 0.49 | 0.91 |
| 91 | 0.310 | 3.24 | 0.40 | 1.30 |
| 92 | 0.063 | 0.495 | 0.51 | 1.42 |

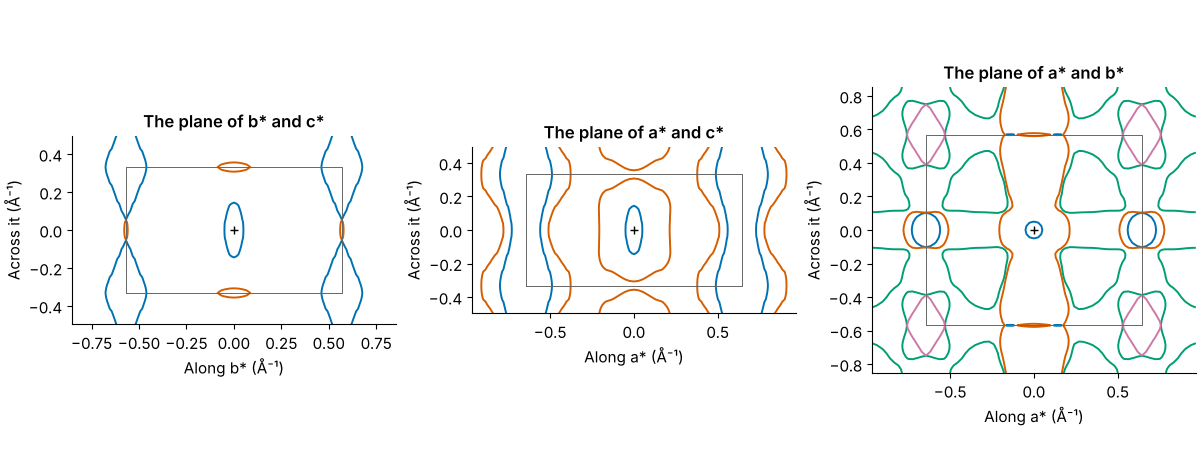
The Fermi surface of RbYbAu3 (S1), cut by three planes through Γ, which the cross marks. The grey outline is one cell of the reciprocal lattice, whose a*, b* and c* lie along the Cartesian directions (1.00, 0.00, 0.00), (0.00, 1.00, 0.00) and (0.00, 0.00, 1.00). Colours tell the bands apart.

### Conduction

With one time τ between collisions, σ/τ = e² ∑ vv (−∂f/∂E) over a unit volume. At 300 K, in 10¹⁹ S/(m s), it is:

```
   37.487     0.000     0.000
    0.000    34.112     0.000
    0.000     0.000     5.635
```

Each principal value gives a plasma energy ħ√(σ/τε₀). With one free path λ instead, σ/λ is the same sum with each term over its speed. In 10¹⁴ S/m² it is:

```
    7.791     0.000     0.000
    0.000     6.264     0.000
    0.000     0.000     1.661
```

4 bands cross the Fermi level, with 0.62 states per eV and atom and a root mean square speed of 0.44×10⁶ m/s. The unscreened plasma energies along the principal axes are 1.7, 4.1 and 4.3 eV. The product of the resistivity and the free path is 19×10⁻¹⁶ Ω m², the inverse of the mean σ/λ, which is for grains side by side.

| T (K) | Fermi level (meV) | States per eV and atom | σ/τ (S/(m s)) | σ/τ on the coarser mesh | S (μV/K) | S on the coarser mesh |
| --- | --- | --- | --- | --- | --- | --- |
| 300 | −12 | 0.623 | 2.57×10²⁰ | 2.32×10²⁰ | −19.3 | −4.4 |
| 600 | +14 | 0.797 | 2.63×10²⁰ | 2.29×10²⁰ | −33.1 | −9.6 |
| 900 | +65 | 0.956 | 2.76×10²⁰ | 2.26×10²⁰ | −33.0 | −11.3 |

### Limits

Two bands touch within 0.1 eV of the Fermi level. The Fourier series rounds that crossing, which tends to make the density of states too high and the speeds too low. Spin–orbit coupling, which is strong on Au, may split bands and reshape the sheets. A mesh twice as coarse, on the same density, changes the mean σ/τ by 10%, and a Fourier series smooths the places where bands cross. Spin–orbit coupling is left out. The time between collisions wasn't calculated, since that needs the coupling to phonons, so no resistivity is predicted. One time for all carriers often gives a metal's Seebeck coefficient the wrong sign.
